# Simulated properties of BaTi12Zn4, polymorph F3

BaTi12Zn4 is treated as an alloy, with no charges. A structure search gave the polymorphs and their orderings their names. “The learned potential” is the interatomic potential of that search. PET-MAD and PET-OMat are open learned potentials, and are named wherever they're used. Our DFT code, like VASP, is a plane-wave DFT code. These logs supplement a report on the compound, whose other calculations supply the inputs that aren't derived here.

F3-62, an ordering of polymorph F3, as relaxed in r²SCAN+rVV10 with no U, in fractional coordinates:
Cm; a 77.182, b 4.072, c 4.069, α 90.0, β 93.0, γ 90.0
Ba 2a 0.958 0.500 0.463
Ba 2a 0.906 0.500 0.404
Ti 2a 0.783 0.500 0.283
Ti 2a 0.706 0.000 0.207
Ti 2a 0.583 0.000 0.586
Ti 2a 0.504 0.500 0.509
Ti 2a 0.835 0.500 0.334
Ti 2a 0.732 0.500 0.233
Ti 2a 0.658 0.500 0.659
Ti 2a 0.557 0.500 0.560
Ti 2a 0.632 0.000 0.634
Ti 2a 0.530 0.000 0.534
Ti 2a 0.860 0.000 0.359
Ti 2a 0.783 0.000 0.783
Ti 2a 0.706 0.500 0.707
Ti 2a 0.583 0.500 0.086
Ti 2a 0.504 0.000 0.009
Ti 2a 0.834 0.000 0.834
Ti 2a 0.808 0.500 0.807
Ti 2a 0.759 0.500 0.759
Ti 2a 0.732 0.000 0.733
Ti 2a 0.658 0.000 0.159
Ti 2a 0.557 0.000 0.060
Ti 2a 0.632 0.500 0.134
Ti 2a 0.530 0.500 0.034
Ti 2a 0.859 0.500 0.858
Zn 2a 0.682 0.000 0.683
Zn 2a 0.608 0.500 0.610
Zn 2a 0.809 0.000 0.308
Zn 2a 0.758 0.000 0.258
Zn 2a 0.981 0.000 0.985
Zn 2a 0.682 0.500 0.183
Zn 2a 0.608 0.000 0.110
Zn 2a 0.883 0.000 0.882
Ba has 13 neighbours at 3.36–4.12 Å; Ti has 10 or 12 neighbours at 2.72–2.92 Å; Zn has 8 or 12 neighbours at 2.72–3.38 Å (uncounted ones from 2.88, among them Zn).

F3-1, one ordering of polymorph F3, as relaxed in r²SCAN+rVV10 with no U, in fractional coordinates:
Cm; a 5.927, b 5.927, c 36.953, α 90.0, β 94.6, γ 90.0
Ba 2a 0.460 0.000 0.918
Ba 2a 0.401 0.000 0.808
Ti 2a 0.283 0.000 0.570
Ti 4b 0.460 0.250 0.423
Ti 2a 0.684 0.000 0.371
Ti 4b 0.354 0.750 0.209
Ti 2a 0.579 0.000 0.157
Ti 4b 0.257 0.750 0.011
Ti 2a 0.330 0.000 0.665
Ti 4b 0.508 0.250 0.519
Ti 4b 0.408 0.750 0.317
Ti 2a 0.631 0.000 0.263
Ti 2a 0.531 0.000 0.061
Ti 4b 0.605 0.250 0.716
Ti 2a 0.783 0.000 0.570
Ti 2a 0.184 0.000 0.371
Ti 2a 0.079 0.000 0.157
Ti 2a 0.830 0.000 0.665
Ti 2a 0.131 0.000 0.263
Ti 2a 0.031 0.000 0.061
Zn 4b 0.557 0.250 0.617
Zn 2a 0.234 0.000 0.471
Zn 4b 0.305 0.751 0.109
Zn 2a 0.983 0.000 0.964
Zn 2a 0.734 0.000 0.471
Zn 2a 0.878 0.000 0.763
Ba has 13 neighbours at 3.40–4.19 Å; Ti has 10 or 12 neighbours at 2.72–2.97 Å; Zn has 8 neighbours at 2.72–3.41 Å (uncounted ones from 2.96, among them Zn).

A calculation below may use another cell or other axes, or relax the structure again.

## Charges and bonding of BaTi12Zn4 in polymorph F3

Values are weighted means over 3 orderings of this polymorph, ordering F3-62 (Cm) (78%), ordering F3-1 (Cm) (20%) and ordering F3-211 (Cm) (1%), which together stand for 100% of its weight at 300 K. Each one's share includes the orderings that it stands for, which have no DFT of their own.

Bader's analysis divides space at the surfaces across which the electron density has no gradient, so that each nucleus has a basin. The basins were found in the density of all electrons, rebuilt from the projector-augmented waves, with the weights of Yu and Trinkle in critic2. The smooth valence density was then added up in them, since a grid can't resolve the cusps at the nuclei.

### Ordering F3-62 (Cm)

The cell has 34 atoms, and these vectors in Å, which fix the axes x, y and z and all fractional coordinates: a₁ = (0.2063, 0.0000, -4.0636); a₂ = (0.0000, -4.0715, 0.0000); a₃ = (-38.5908, 2.0358, 0.0446). The density is that of r²SCAN+rVV10 in VASP at 600 eV, on an 8×8×1 mesh of k-points, and is tabulated on a grid of 72×72×648 points.

```
       N       E                     dE             d eps       ncg     rms          rms(c)
DAV:   1    -0.544056824302E+03   -0.54406E+03   -0.17502E+02 27675   0.478E+01    0.385E+01
DAV:   2    -0.869114011347E+03   -0.32506E+03   -0.13867E+03 29130   0.141E+02    0.715E+01
DAV:   3    -0.539369435327E+03    0.32974E+03   -0.65507E+02 30285   0.123E+02    0.438E+01
DAV:   4    -0.486392310202E+03    0.52977E+02   -0.13133E+02 30090   0.532E+01    0.265E+01
DAV:   5    -0.474492127341E+03    0.11900E+02   -0.68349E+01 30315   0.319E+01    0.125E+01
DAV:   6    -0.475475045439E+03   -0.98292E+00   -0.38036E+01 30225   0.220E+01    0.569E+00
DAV:   7    -0.477726968841E+03   -0.22519E+01   -0.21240E+01 30300   0.147E+01    0.533E+00
DAV:   8    -0.479175388840E+03   -0.14484E+01   -0.14357E+01 30480   0.123E+01    0.571E+00
DAV:   9    -0.479887347546E+03   -0.71196E+00   -0.99168E+00 30345   0.840E+00    0.517E+00
DAV:  10    -0.480271552756E+03   -0.38421E+00   -0.68005E+00 30030   0.613E+00    0.367E+00
DAV:  11    -0.480702804044E+03   -0.43125E+00   -0.53809E+00 30975   0.499E+00    0.227E+00
DAV:  12    -0.481132502332E+03   -0.42970E+00   -0.41384E+00 30390   0.419E+00    0.160E+00
DAV:  13    -0.481511601364E+03   -0.37910E+00   -0.32397E+00 30135   0.363E+00    0.189E+00
DAV:  14    -0.481755985013E+03   -0.24438E+00   -0.23183E+00 31035   0.247E+00    0.191E+00
DAV:  15    -0.481931243718E+03   -0.17526E+00   -0.17000E+00 30090   0.178E+00    0.179E+00
DAV:  16    -0.482051527555E+03   -0.12028E+00   -0.11764E+00 30225   0.127E+00    0.171E+00
DAV:  17    -0.482080926772E+03   -0.29399E-01   -0.95046E-01 27105   0.192E+00    0.112E+00
DAV:  18    -0.482120593329E+03   -0.39667E-01   -0.63564E-01 29205   0.202E+00    0.656E-01
DAV:  19    -0.482161456831E+03   -0.40864E-01   -0.38956E-01 30960   0.126E+00    0.711E-01
DAV:  20    -0.482182057586E+03   -0.20601E-01   -0.22761E-01 30735   0.851E-01    0.643E-01
DAV:  21    -0.482192702753E+03   -0.10645E-01   -0.15036E-01 31140   0.730E-01    0.381E-01
DAV:  22    -0.482201356405E+03   -0.86537E-02   -0.96694E-02 31470   0.544E-01    0.214E-01
DAV:  23    -0.482207279394E+03   -0.59230E-02   -0.57747E-02 29280   0.487E-01    0.215E-01
DAV:  24    -0.482211127192E+03   -0.38478E-02   -0.36712E-02 30165   0.348E-01    0.220E-01
DAV:  25    -0.482213180018E+03   -0.20528E-02   -0.23706E-02 29415   0.304E-01    0.165E-01
DAV:  26    -0.482214207751E+03   -0.10277E-02   -0.16087E-02 28140   0.228E-01    0.669E-02
DAV:  27    -0.482215164196E+03   -0.95644E-03   -0.99027E-03 28455   0.152E-01    0.231E-02
DAV:  28    -0.482215780414E+03   -0.61622E-03   -0.59524E-03 20745   0.107E-01    0.264E-02
DAV:  29    -0.482216165282E+03   -0.38487E-03   -0.39527E-03 17895   0.842E-02    0.150E-02
DAV:  30    -0.482216419971E+03   -0.25469E-03   -0.25744E-03 16110   0.624E-02    0.868E-03
DAV:  31    -0.482216587664E+03   -0.16769E-03   -0.16934E-03 15555   0.500E-02    0.694E-03
DAV:  32    -0.482216697544E+03   -0.10988E-03   -0.11008E-03 15090   0.390E-02    0.426E-03
DAV:  33    -0.482216769810E+03   -0.72265E-04   -0.71526E-04 14940   0.326E-02    0.426E-03
DAV:  34    -0.482216816997E+03   -0.47188E-04   -0.46799E-04 14505   0.285E-02    0.365E-03
DAV:  35    -0.482216847614E+03   -0.30617E-04   -0.30542E-04 14220   0.224E-02    0.132E-03
DAV:  36    -0.482216867903E+03   -0.20289E-04   -0.20175E-04 14115   0.181E-02    0.115E-03
DAV:  37    -0.482216881407E+03   -0.13504E-04   -0.13452E-04 13875   0.162E-02    0.959E-04
DAV:  38    -0.482216890288E+03   -0.88808E-05   -0.88457E-05 13845   0.125E-02
   1 F= -.48221689E+03 E0= -.48212183E+03  d E =-.190127E+00
```

This is critic2's table, with the atoms in order of atomic number. Volumes are in bohr³, each of 0.14818 Å³. The last column has the valence electrons in each basin, and the columns cp, ncp and mult, which label the sites, aren't used. Nor are Pop and Lap, the sums of the whole density and its Laplacian, which the cusps spoil.

```
* Integrated atomic properties
# Integrable properties 1 to 4
# Id   cp   ncp   Name  Z   mult     Volume            Pop             Lap          electrons
  1    1    1      Ti   22  --   9.55722631E+01  2.09922502E+01 -2.28266275E-02  1.14544139E+01
  2    2    2      Ti   22  --   9.59578935E+01  2.39100386E+01 -1.96917797E-01  1.14510398E+01
  3    3    3      Ti   22  --   1.04147320E+02  2.36630145E+01 -5.94054794E-01  1.16673856E+01
  4    4    4      Ti   22  --   1.20044983E+02  2.11189153E+01  1.06879783E-01  1.18568901E+01
  5    5    5      Ti   22  --   1.03043127E+02  2.34736597E+01  5.81146523E-01  1.16167524E+01
  6    6    6      Ti   22  --   9.87174382E+01  2.09103135E+01 -1.65099793E-01  1.15154946E+01
  7    7    7      Ti   22  --   9.29697734E+01  2.06985147E+01 -4.13557208E-02  1.13637136E+01
  8    8    8      Ti   22  --   1.06882504E+02  2.20199488E+01 -2.64283615E-03  1.17641770E+01
  9    9    9      Ti   22  --   9.30328354E+01  2.09128184E+01 -1.21702173E-02  1.13605465E+01
  10   10   10     Ti   22  --   1.08788143E+02  2.13442642E+01  1.63131890E-02  1.18084292E+01
  11   11   11     Ti   22  --   1.11645559E+02  2.21573269E+01  4.46490922E-01  1.16274641E+01
  12   12   12     Ti   22  --   9.55701256E+01  2.10388509E+01  8.44802875E-04  1.14546586E+01
  13   13   13     Ti   22  --   9.49327492E+01  2.13996207E+01 -1.37230786E-02  1.14297214E+01
  14   14   14     Ti   22  --   1.03785562E+02  2.37920017E+01  3.65210083E-02  1.16594229E+01
  15   15   15     Ti   22  --   1.20962329E+02  2.11490144E+01  8.80330488E-02  1.18864393E+01
  16   16   16     Ti   22  --   9.76268529E+01  2.13476077E+01 -2.30658841E-01  1.15092267E+01
  17   17   17     Ti   22  --   1.00675070E+02  2.20017191E+01  1.92696665E-01  1.15568725E+01
  18   18   18     Ti   22  --   1.01896000E+02  2.12398691E+01 -2.07883852E-02  1.16024119E+01
  19   19   19     Ti   22  --   9.86620857E+01  2.09100655E+01 -1.29927090E-01  1.15135263E+01
  20   20   20     Ti   22  --   9.27510513E+01  2.06411753E+01 -1.15214252E-02  1.13563917E+01
  21   21   21     Ti   22  --   1.06851488E+02  2.19637321E+01 -1.82624930E-01  1.17631790E+01
  22   22   22     Ti   22  --   9.30842656E+01  2.09111302E+01 -6.07230952E-03  1.13621749E+01
  23   23   23     Ti   22  --   1.04641350E+02  2.16127455E+01  1.42856209E-01  1.17276415E+01
  24   24   24     Ti   22  --   1.11514220E+02  2.27214884E+01  7.55017330E-02  1.16358680E+01
  25   25   25     Zn   30  --   1.27180305E+02  3.18867469E+01  3.10534822E-01  1.30548959E+01
  26   26   26     Zn   30  --   1.27359328E+02  3.01950065E+01  1.92927516E-01  1.30452731E+01
  27   27   27     Zn   30  --   1.47344015E+02  3.35172215E+01 -2.10106131E-01  1.35723006E+01
  28   28   28     Zn   30  --   1.46739055E+02  3.04799318E+01  9.15705968E-02  1.35732774E+01
  29   29   29     Zn   30  --   2.31294795E+02  3.14024374E+01 -5.71115947E-02  1.34960977E+01
  30   30   30     Zn   30  --   1.27193337E+02  3.19628513E+01  1.89883236E-01  1.30553199E+01
  31   31   31     Zn   30  --   1.27354553E+02  3.01940512E+01  1.27789272E-01  1.30448217E+01
  32   32   32     Zn   30  --   2.30621197E+02  3.02286972E+01  5.01347881E-02  1.34771800E+01
  33   33   33     Ba   56  --   2.73118686E+02  5.35342730E+01 -3.78950108E-01  9.13665682E+00
  34   34   34     Ba   56  --   2.72074298E+02  6.11087012E+01 -3.57712950E-01  9.14213535E+00
  35    --   --    ??   --  --   3.08536252E+00  1.03811808E-01 -2.51816992E-02  1.03811788E-01
  36    --   --    ??   --  --   3.10507296E+00  1.04225799E-01  5.00029033E-04  1.04225778E-01
  37    --   --    ??   --  --   3.07270374E+00  1.03261813E-01 -1.69593868E-03  1.03261787E-01
  38    --   --    ??   --  --   3.09091695E+00  1.03628745E-01 -6.33362173E-03  1.03628717E-01
  39    --   --    ??   --  --   3.43021789E+00  1.14266064E-01  4.63300299E-02  1.14266204E-01
  40    --   --    ??   --  --   3.43195558E+00  1.14331123E-01 -1.29329586E-03  1.14331231E-01
  41    --   --    ??   --  --   3.43424614E+00  1.14398267E-01  4.97973944E-02  1.14398409E-01
  42    --   --    ??   --  --   3.42851121E+00  1.14213266E-01  4.52576484E-02  1.14213373E-01
  43    --   --    ??   --  --   3.03258431E+00  1.00179054E-01  5.85154483E-03  1.00179010E-01
  44    --   --    ??   --  --   3.05179420E+00  1.00712696E-01 -2.71109948E-03  1.00712675E-01
  45    --   --    ??   --  --   3.03021669E+00  1.00050778E-01 -4.95067026E-02  1.00050732E-01
  46    --   --    ??   --  --   3.04992790E+00  1.00709653E-01 -3.49477019E-02  1.00709632E-01
  47    --   --    ??   --  --   1.55844017E+00  4.61466585E-02 -2.67966166E-02  4.61470425E-02
  48    --   --    ??   --  --   1.55944891E+00  4.61817769E-02  2.16803524E-03  4.61821624E-02
  49    --   --    ??   --  --   1.55493700E+00  4.60395716E-02 -5.53444431E-03  4.60399974E-02
  50    --   --    ??   --  --   1.55483828E+00  4.60412952E-02 -1.17630485E-02  4.60417074E-02
------------------------------------------------------------------------------------------------
  Sum                            4.30850573E+03  8.87898202E+02 -1.22373760E-11  4.04000000E+02
```

critic2 took 5.8 s, reading the grids included, with 16 threads (AMD EPYC).

The basins hold 404.000 of the cell's 404 valence electrons, and fill 638.45 of its 638.45 Å³. An atom's charge is the valence count that the calculation gives it, less the electrons N in its basin. Its radius is that of a sphere of the basin's volume.

| Site | Atoms | Fractional position | Valence | N | Charge (e) | Volume (Å³) | Radius (Å) |
| --- | --- | --- | --- | --- | --- | --- | --- |
| Ba1 | 1 | 0.537 0.542 0.084 | 10 | 9.137 | +0.863 | 40.47 | 2.13 |
| Ba2 | 1 | 0.596 0.594 0.188 | 10 | 9.142 | +0.858 | 40.32 | 2.13 |
| Ti1 | 1 | 0.717 0.717 0.434 | 12 | 11.454 | +0.546 | 14.16 | 1.50 |
| Ti2 | 1 | 0.793 0.294 0.588 | 12 | 11.451 | +0.549 | 14.22 | 1.50 |
| Ti3 | 1 | 0.414 0.417 0.833 | 12 | 11.667 | +0.333 | 15.43 | 1.54 |
| Ti4 | 1 | 0.491 0.996 0.991 | 12 | 11.857 | +0.143 | 17.79 | 1.62 |
| Ti5 | 1 | 0.666 0.665 0.331 | 12 | 11.617 | +0.383 | 15.27 | 1.54 |
| Ti6 | 1 | 0.767 0.768 0.536 | 12 | 11.515 | +0.485 | 14.63 | 1.52 |
| Ti7 | 1 | 0.341 0.842 0.685 | 12 | 11.364 | +0.636 | 13.78 | 1.49 |
| Ti8 | 1 | 0.440 0.943 0.886 | 12 | 11.764 | +0.236 | 15.84 | 1.56 |
| Ti9 | 1 | 0.366 0.368 0.736 | 12 | 11.361 | +0.639 | 13.79 | 1.49 |
| Ti10 | 1 | 0.466 0.470 0.940 | 12 | 11.808 | +0.192 | 16.12 | 1.57 |
| Ti11 | 1 | 0.641 0.140 0.281 | 12 | 11.627 | +0.373 | 16.54 | 1.58 |
| Ti12 | 1 | 0.217 0.217 0.434 | 12 | 11.455 | +0.545 | 14.16 | 1.50 |
| Ti13 | 1 | 0.293 0.794 0.587 | 12 | 11.430 | +0.570 | 14.07 | 1.50 |
| Ti14 | 1 | 0.914 0.917 0.833 | 12 | 11.659 | +0.341 | 15.38 | 1.54 |
| Ti15 | 1 | 0.991 0.496 0.991 | 12 | 11.886 | +0.114 | 17.92 | 1.62 |
| Ti16 | 1 | 0.166 0.166 0.331 | 12 | 11.509 | +0.491 | 14.47 | 1.51 |
| Ti17 | 1 | 0.193 0.692 0.385 | 12 | 11.557 | +0.443 | 14.92 | 1.53 |
| Ti18 | 1 | 0.241 0.741 0.483 | 12 | 11.602 | +0.398 | 15.10 | 1.53 |
| Ti19 | 1 | 0.267 0.268 0.536 | 12 | 11.514 | +0.486 | 14.62 | 1.52 |
| Ti20 | 1 | 0.841 0.342 0.685 | 12 | 11.356 | +0.644 | 13.74 | 1.49 |
| Ti21 | 1 | 0.940 0.443 0.886 | 12 | 11.763 | +0.237 | 15.83 | 1.56 |
| Ti22 | 1 | 0.866 0.868 0.736 | 12 | 11.362 | +0.638 | 13.79 | 1.49 |
| Ti23 | 1 | 0.966 0.970 0.940 | 12 | 11.728 | +0.272 | 15.51 | 1.55 |
| Ti24 | 1 | 0.142 0.641 0.281 | 12 | 11.636 | +0.364 | 16.52 | 1.58 |
| Zn1 | 1 | 0.317 0.318 0.636 | 12 | 13.055 | -1.055 | 18.85 | 1.65 |
| Zn2 | 1 | 0.390 0.892 0.785 | 12 | 13.045 | -1.045 | 18.87 | 1.65 |
| Zn3 | 1 | 0.692 0.191 0.383 | 12 | 13.572 | -1.572 | 21.83 | 1.73 |
| Zn4 | 1 | 0.742 0.242 0.485 | 12 | 13.573 | -1.573 | 21.74 | 1.73 |
| Zn5 | 1 | 0.015 0.019 0.038 | 12 | 13.496 | -1.496 | 34.27 | 2.02 |
| Zn6 | 1 | 0.817 0.818 0.636 | 12 | 13.055 | -1.055 | 18.85 | 1.65 |
| Zn7 | 1 | 0.890 0.392 0.785 | 12 | 13.045 | -1.045 | 18.87 | 1.65 |
| Zn8 | 1 | 0.118 0.117 0.233 | 12 | 13.477 | -1.477 | 34.17 | 2.01 |

The density also has 16 maxima away from the nuclei, whose 1.46 electrons a cell belong to no atom here. The largest holds 0.11.

For an error bar the charges were found again in r²SCAN with lighter settings: 500 eV, a 6×6×1 mesh, a grid of 60×60×540 points and no rVV10.

```
* Integrated atomic properties
# Integrable properties 1 to 4
# Id   cp   ncp   Name  Z   mult     Volume            Pop             Lap          electrons
  1    1    1      Ti   22  --   9.63758966E+01  2.29332059E+01  1.37119216E-01  1.14775547E+01
  2    2    2      Ti   22  --   9.85968057E+01  2.04261995E+01 -1.60179736E-01  1.15369432E+01
  3    3    3      Ti   22  --   1.03250274E+02  2.58322091E+01  2.88517734E-01  1.16396575E+01
  4    4    4      Ti   22  --   1.19366080E+02  2.08585356E+01 -6.06509297E-01  1.18360201E+01
  5    5    5      Ti   22  --   1.04921336E+02  2.13703394E+01  2.89671029E-01  1.16752538E+01
  6    6    6      Ti   22  --   1.01108449E+02  2.18606177E+01  1.80792208E-01  1.15882524E+01
  7    7    7      Ti   22  --   9.51713750E+01  2.04556391E+01  1.22138002E-01  1.14354163E+01
  8    8    8      Ti   22  --   1.09855410E+02  2.07558042E+01  8.53986640E-01  1.18530919E+01
  9    9    9      Ti   22  --   9.51983804E+01  2.11991449E+01  2.22902391E-01  1.14308739E+01
  10   10   10     Ti   22  --   1.10896326E+02  2.25461767E+01  1.78845683E-01  1.18707494E+01
  11   11   11     Ti   22  --   1.15334082E+02  2.06003191E+01  5.13636101E-01  1.17479847E+01
  12   12   12     Ti   22  --   9.63644206E+01  2.42565318E+01  3.63146841E-01  1.14774684E+01
  13   13   13     Ti   22  --   9.91387350E+01  2.07160386E+01 -8.81749036E-02  1.15682136E+01
  14   14   14     Ti   22  --   1.03252944E+02  2.60716888E+01 -2.76501374E-01  1.16413324E+01
  15   15   15     Ti   22  --   1.19417870E+02  2.08598698E+01 -8.30084373E-01  1.18371555E+01
  16   16   16     Ti   22  --   9.95710942E+01  2.32733065E+01 -8.26456281E-01  1.15700971E+01
  17   17   17     Ti   22  --   1.00565392E+02  2.05510832E+01  1.74568290E-01  1.15512056E+01
  18   18   18     Ti   22  --   1.00760844E+02  2.06022966E+01 -2.51094949E-01  1.15679719E+01
  19   19   19     Ti   22  --   1.01041134E+02  2.18484571E+01  7.64818984E-02  1.15860786E+01
  20   20   20     Ti   22  --   9.48923996E+01  2.04037730E+01  1.08707263E-01  1.14258446E+01
  21   21   21     Ti   22  --   1.09849253E+02  2.07460286E+01  8.77067435E-01  1.18529241E+01
  22   22   22     Ti   22  --   9.52542167E+01  2.12134238E+01  2.26269521E-01  1.14327132E+01
  23   23   23     Ti   22  --   1.06752651E+02  2.14607408E+01  3.54704276E-01  1.17907213E+01
  24   24   24     Ti   22  --   1.16332382E+02  2.08720031E+01 -1.38211513E-01  1.17998943E+01
  25   25   25     Zn   30  --   1.26658964E+02  3.02711580E+01 -2.74091047E-03  1.30396079E+01
  26   26   26     Zn   30  --   1.26800629E+02  2.95980029E+01 -1.06870959E+00  1.30288367E+01
  27   27   27     Zn   30  --   1.45973897E+02  3.00101346E+01 -1.96175896E-01  1.35371454E+01
  28   28   28     Zn   30  --   1.45407283E+02  3.01254216E+01  1.64178122E-01  1.35391391E+01
  29   29   29     Zn   30  --   2.32468045E+02  3.18427279E+01  1.24940818E+00  1.34964947E+01
  30   30   30     Zn   30  --   1.26675569E+02  3.02676993E+01 -2.25701260E-01  1.30401978E+01
  31   31   31     Zn   30  --   1.26786465E+02  2.96067207E+01 -1.01797993E+00  1.30281508E+01
  32   32   32     Zn   30  --   2.32227440E+02  4.47779220E+01 -5.74132937E-01  1.34825201E+01
  33   33   33     Ba   56  --   2.70893156E+02  5.22347836E+01  3.64495091E-01  9.12512457E+00
  34   34   34     Ba   56  --   2.70779446E+02  5.30517469E+01 -3.85960193E-01  9.13281195E+00
  35    --   --    ??   --  --   4.19627460E-01  1.45290411E-02 -4.34019787E-03  1.45292828E-02
  36    --   --    ??   --  --   6.44271394E-01  2.23389810E-02  1.03468353E-02  2.23398667E-02
  37    --   --    ??   --  --   1.47164777E+00  5.00266121E-02 -1.84810420E-02  5.00506696E-02
  38    --   --    ??   --  --   1.55248028E+00  5.27725658E-02  2.98963275E-05  5.27976506E-02
  39    --   --    ??   --  --   1.46706753E+00  4.98691761E-02  2.34065243E-03  4.98928165E-02
  40    --   --    ??   --  --   1.53357623E+00  5.21394090E-02 -8.09029879E-03  5.21645366E-02
  41    --   --    ??   --  --   9.98408032E-01  3.37149951E-02 -2.76924667E-02  3.37342533E-02
  42    --   --    ??   --  --   7.48810253E-01  2.53032241E-02 -7.33046523E-03  2.53179212E-02
  43    --   --    ??   --  --   7.34202252E-01  2.48248486E-02 -2.21673022E-03  2.48392713E-02
  44    --   --    ??   --  --   2.35291153E-01  7.90122880E-03  2.29352130E-04  7.90568200E-03
  45    --   --    ??   --  --   2.14273916E-01  6.46622441E-03  3.94510917E-03  6.46191600E-03
  46    --   --    ??   --  --   2.92445021E-01  8.83121113E-03 -4.80147625E-02  8.82500273E-03
  47    --   --    ??   --  --   2.54987617E-01  7.69601545E-03  1.25133187E-03  7.69062857E-03
------------------------------------------------------------------------------------------------
  Sum                            4.30850573E+03  8.83856164E+02 -7.75706691E-12  4.03999997E+02
```

critic2 took 9.6 s, reading the grids included, with 16 threads (AMD EPYC).

The error bar is the size of the change in each element's mean. It covers the settings, but neither the functional nor the choice of how to divide space.

| Element | First run (e) | Lighter settings (e) | ± |
| --- | --- | --- | --- |
| Ba | +0.861 | +0.871 | 0.010 |
| Ti | +0.419 | +0.367 | 0.052 |
| Zn | -1.290 | -1.274 | 0.016 |

Hirshfeld's rule divides space otherwise. It shares the density at each point among the atoms in proportion to their free, neutral densities, and usually gives smaller charges. Here it was applied to the smooth valence density of the first run.

```
* Integrated atomic properties
# Integrable properties 1 to 4
# Id   cp   ncp   Name  Z   mult     Volume            Pop             Lap          electrons
  1    1    1      Ti   22  --   1.14327214E+02  2.15700139E+01  7.13514156E-01  1.20251493E+01
  2    2    2      Ti   22  --   1.13895574E+02  2.44957245E+01  7.37785819E-01  1.20282407E+01
  3    3    3      Ti   22  --   1.15182140E+02  2.40248739E+01  7.37238831E-01  1.20210410E+01
  4    4    4      Ti   22  --   1.29662082E+02  2.12808887E+01  3.97274544E-01  1.20138272E+01
  5    5    5      Ti   22  --   1.15189336E+02  2.38866964E+01  3.21498328E-01  1.20263762E+01
  6    6    6      Ti   22  --   1.15132234E+02  2.14177833E+01  4.11620456E-01  1.20192701E+01
  7    7    7      Ti   22  --   1.14023009E+02  2.13758230E+01  8.27608200E-01  1.20325989E+01
  8    8    8      Ti   22  --   1.15070227E+02  2.22680188E+01  5.17179412E-02  1.20120107E+01
  9    9    9      Ti   22  --   1.14219894E+02  2.15922840E+01  8.03680324E-01  1.20316496E+01
  10   10   10     Ti   22  --   1.14796972E+02  2.15558553E+01  3.14420195E-02  1.20199241E+01
  11   11   11     Ti   22  --   1.28597108E+02  2.25550220E+01  4.12893395E-01  1.20199703E+01
  12   12   12     Ti   22  --   1.14313699E+02  2.16163098E+01  7.13117352E-01  1.20250736E+01
  13   13   13     Ti   22  --   1.13832224E+02  2.20041290E+01  8.11087676E-01  1.20260888E+01
  14   14   14     Ti   22  --   1.15169756E+02  2.41609399E+01  7.32011894E-01  1.20201901E+01
  15   15   15     Ti   22  --   1.29684644E+02  2.12812513E+01  3.96847167E-01  1.20136561E+01
  16   16   16     Ti   22  --   1.14565792E+02  2.18629993E+01  4.32143633E-01  1.20209643E+01
  17   17   17     Ti   22  --   1.16334470E+02  2.24750206E+01  6.23581593E-01  1.20238451E+01
  18   18   18     Ti   22  --   1.15998674E+02  2.16707124E+01  6.13486524E-01  1.20269327E+01
  19   19   19     Ti   22  --   1.15137932E+02  2.14191940E+01  4.12126210E-01  1.20189541E+01
  20   20   20     Ti   22  --   1.13984623E+02  2.13256315E+01  8.32371148E-01  1.20323974E+01
  21   21   21     Ti   22  --   1.15070440E+02  2.22126550E+01  5.40125374E-02  1.20118681E+01
  22   22   22     Ti   22  --   1.14225326E+02  2.15888671E+01  8.03771216E-01  1.20315522E+01
  23   23   23     Ti   22  --   1.14209487E+02  2.18996890E+01  3.73002383E-02  1.20143701E+01
  24   24   24     Ti   22  --   1.28140176E+02  2.31104055E+01  3.82250496E-01  1.20198619E+01
  25   25   25     Zn   30  --   9.16118013E+01  3.07486737E+01 -1.64839401E+00  1.19337380E+01
  26   26   26     Zn   30  --   9.19281131E+01  2.90669617E+01 -1.60125988E+00  1.19340065E+01
  27   27   27     Zn   30  --   9.23352390E+01  3.18469682E+01 -2.09151280E+00  1.19223520E+01
  28   28   28     Zn   30  --   9.20815668E+01  2.88101782E+01 -2.03727598E+00  1.19239502E+01
  29   29   29     Zn   30  --   1.25079151E+02  2.98877186E+01 -1.76601907E+00  1.19949570E+01
  30   30   30     Zn   30  --   9.16119242E+01  3.08244057E+01 -1.65028345E+00  1.19337870E+01
  31   31   31     Zn   30  --   9.19307792E+01  2.90663419E+01 -1.60092574E+00  1.19338926E+01
  32   32   32     Zn   30  --   1.24881771E+02  2.87292273E+01 -1.74161020E+00  1.19911861E+01
  33   33   33     Ba   56  --   3.49052162E+02  5.43454968E+01  9.19509176E-01  9.94467395E+00
  34   34   34     Ba   56  --   3.47230193E+02  6.19214414E+01  9.27390270E-01  9.95164439E+00
------------------------------------------------------------------------------------------------
  Sum                            4.30850573E+03  8.87898202E+02  1.72188441E-09  4.04000000E+02
```

critic2 took 16.2 s, reading the grids included, with 16 threads (AMD EPYC).

| Element | Valence | Mean N | Hirshfeld charge (e) | Bader charge (e) |
| --- | --- | --- | --- | --- |
| Ba | 10 | 9.948 | +0.052 | +0.861 |
| Ti | 12 | 12.022 | -0.022 | +0.419 |
| Zn | 12 | 11.946 | +0.054 | -1.290 |

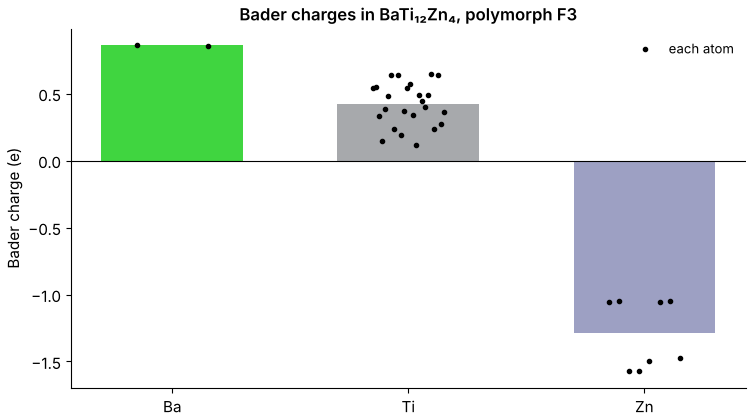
Ordering F3-62 (Cm). The Bader charge of each atom (dots) and each element's mean (bars).

Neighbours are pairs with no third atom in the sphere that they span, and within 1.2 times either atom's nearest distance, with each distance scaled by the two covalent radii. A contact with under a fifth of the density of the densest one between the same elements is left out, as is one whose line dips twice. Along each pair's straight line the density of all electrons was interpolated, and its least value found. That lies close to the bond critical point of an unbent bond. It is low where closed shells touch, and higher where electrons are shared. Its place divides the distance into two radii.

| Pair | Distance (Å) | In the cell | Least density (e/Å³) | First radius (Å) | Second radius (Å) |
| --- | --- | --- | --- | --- | --- |
| Ti4–Zn5 | 2.721 | 1 | 0.217 | 1.28 | 1.44 |
| Ti4–Zn5 | 2.722 | 1 | 0.217 | 1.28 | 1.44 |
| Ti15–Zn5 | 2.722 | 2 | 0.217 | 1.28 | 1.44 |
| Ti11–Zn8 | 2.724 | 2 | 0.215 | 1.28 | 1.44 |
| Ti24–Zn8 | 2.741 | 2 | 0.212 | 1.29 | 1.45 |
| Ti2–Zn1 | 2.754 | 1 | 0.208 | 1.29 | 1.46 |
| Ti2–Zn6 | 2.755 | 2 | 0.208 | 1.29 | 1.46 |
| Ti2–Zn1 | 2.755 | 1 | 0.208 | 1.29 | 1.46 |
| Ti3–Zn7 | 2.762 | 1 | 0.206 | 1.30 | 1.46 |
| Ti20–Zn1 | 2.762 | 1 | 0.208 | 1.30 | 1.46 |
| Ti3–Zn7 | 2.763 | 1 | 0.206 | 1.30 | 1.46 |
| Ti20–Zn1 | 2.763 | 1 | 0.208 | 1.30 | 1.46 |
| Ti3–Zn2 | 2.764 | 2 | 0.206 | 1.30 | 1.46 |
| Ti7–Zn6 | 2.764 | 1 | 0.207 | 1.30 | 1.46 |
| Ti14–Zn2 | 2.764 | 1 | 0.206 | 1.30 | 1.46 |
| Ti20–Zn6 | 2.764 | 2 | 0.207 | 1.30 | 1.46 |
| Ti7–Zn6 | 2.765 | 1 | 0.207 | 1.30 | 1.47 |
| Ti7–Zn1 | 2.765 | 2 | 0.207 | 1.30 | 1.47 |
| Ti14–Zn7 | 2.765 | 2 | 0.206 | 1.30 | 1.47 |
| Ti14–Zn2 | 2.766 | 1 | 0.206 | 1.30 | 1.47 |
| Ti22–Zn2 | 2.768 | 1 | 0.206 | 1.30 | 1.47 |
| Ti9–Zn7 | 2.769 | 1 | 0.206 | 1.30 | 1.47 |
| Ti13–Zn6 | 2.769 | 1 | 0.205 | 1.30 | 1.47 |
| Ti22–Zn2 | 2.769 | 1 | 0.206 | 1.30 | 1.47 |
| Ti9–Zn2 | 2.770 | 2 | 0.206 | 1.30 | 1.47 |
| Ti9–Zn7 | 2.770 | 1 | 0.206 | 1.30 | 1.47 |
| Ti13–Zn6 | 2.770 | 1 | 0.205 | 1.30 | 1.47 |
| Ti22–Zn7 | 2.770 | 2 | 0.206 | 1.30 | 1.47 |
| Ti13–Zn1 | 2.771 | 2 | 0.205 | 1.30 | 1.47 |
| Ti12–Zn3 | 2.828 | 1 | 0.204 | 1.33 | 1.50 |
| Ti12–Zn3 | 2.829 | 1 | 0.204 | 1.33 | 1.50 |
| Ti1–Zn4 | 2.830 | 2 | 0.203 | 1.33 | 1.50 |
| Ti12–Zn4 | 2.832 | 1 | 0.203 | 1.33 | 1.50 |
| Ti1–Zn3 | 2.833 | 2 | 0.203 | 1.33 | 1.50 |
| Ti12–Zn4 | 2.833 | 1 | 0.203 | 1.33 | 1.50 |
| Ti19–Zn4 | 2.843 | 1 | 0.197 | 1.34 | 1.51 |
| Ti6–Zn4 | 2.844 | 2 | 0.196 | 1.34 | 1.51 |
| Ti19–Zn4 | 2.844 | 1 | 0.196 | 1.34 | 1.51 |
| Ti16–Zn3 | 2.848 | 1 | 0.194 | 1.34 | 1.51 |
| Ti16–Zn3 | 2.849 | 1 | 0.194 | 1.34 | 1.51 |
| Ti5–Zn3 | 2.863 | 2 | 0.191 | 1.35 | 1.52 |
| Ti18–Zn4 | 2.878 | 2 | 0.197 | 1.32 | 1.55 |
| Ti17–Zn3 | 2.879 | 4 | 0.197 | 1.32 | 1.55 |
| Ti18–Zn4 | 2.880 | 2 | 0.197 | 1.32 | 1.56 |
| Ti1–Ti18 | 2.778 | 2 | 0.215 | 1.39 | 1.39 |
| Ti12–Ti17 | 2.779 | 2 | 0.215 | 1.39 | 1.39 |
| Ti1–Ti17 | 2.780 | 1 | 0.214 | 1.39 | 1.39 |
| Ti1–Ti17 | 2.781 | 1 | 0.214 | 1.39 | 1.39 |
| Ti12–Ti18 | 2.782 | 2 | 0.214 | 1.39 | 1.39 |
| Ti24–Ti5 | 2.787 | 2 | 0.225 | 1.39 | 1.39 |
| Ti16–Ti24 | 2.800 | 2 | 0.225 | 1.40 | 1.40 |
| Ti11–Ti5 | 2.804 | 2 | 0.221 | 1.40 | 1.40 |
| Ti11–Ti16 | 2.815 | 1 | 0.222 | 1.41 | 1.41 |
| Ti11–Ti16 | 2.816 | 1 | 0.221 | 1.41 | 1.41 |
| Ti13–Ti6 | 2.828 | 1 | 0.215 | 1.41 | 1.41 |
| Ti13–Ti6 | 2.829 | 1 | 0.215 | 1.41 | 1.41 |
| Ti13–Ti19 | 2.830 | 2 | 0.215 | 1.42 | 1.42 |
| Ti10–Ti15 | 2.833 | 2 | 0.212 | 1.42 | 1.42 |
| Ti10–Ti4 | 2.834 | 2 | 0.212 | 1.42 | 1.42 |
| Ti22–Ti7 | 2.836 | 1 | 0.216 | 1.42 | 1.42 |
| Ti7–Ti9 | 2.837 | 2 | 0.216 | 1.42 | 1.42 |
| Ti22–Ti7 | 2.837 | 1 | 0.216 | 1.42 | 1.42 |
| Ti20–Ti9 | 2.838 | 1 | 0.215 | 1.42 | 1.42 |
| Ti20–Ti22 | 2.839 | 2 | 0.215 | 1.42 | 1.42 |
| Ti20–Ti9 | 2.839 | 1 | 0.215 | 1.42 | 1.42 |
| Ti19–Ti2 | 2.844 | 1 | 0.212 | 1.42 | 1.42 |
| Ti19–Ti2 | 2.845 | 1 | 0.212 | 1.42 | 1.42 |
| Ti2–Ti6 | 2.846 | 2 | 0.212 | 1.42 | 1.42 |
| Ti23–Ti4 | 2.849 | 1 | 0.210 | 1.42 | 1.42 |
| Ti23–Ti4 | 2.850 | 1 | 0.210 | 1.43 | 1.43 |
| Ti15–Ti23 | 2.851 | 2 | 0.210 | 1.43 | 1.43 |
| Ti14–Ti8 | 2.873 | 2 | 0.202 | 1.44 | 1.44 |
| Ti14–Ti21 | 2.875 | 2 | 0.202 | 1.44 | 1.44 |
| Ti3–Ti8 | 2.876 | 2 | 0.202 | 1.44 | 1.44 |
| Ti21–Ti3 | 2.876 | 1 | 0.202 | 1.44 | 1.44 |
| Ti21–Ti3 | 2.877 | 1 | 0.202 | 1.44 | 1.44 |
| Ti1–Ti12 | 2.878 | 4 | 0.202 | 1.44 | 1.44 |
| Ti10–Ti23 | 2.878 | 4 | 0.198 | 1.44 | 1.44 |
| Ti11–Ti24 | 2.878 | 4 | 0.193 | 1.44 | 1.44 |
| Ti13–Ti2 | 2.878 | 4 | 0.199 | 1.44 | 1.44 |
| Ti14–Ti3 | 2.878 | 4 | 0.200 | 1.44 | 1.44 |
| Ti15–Ti4 | 2.878 | 4 | 0.196 | 1.44 | 1.44 |
| Ti16–Ti5 | 2.878 | 4 | 0.196 | 1.44 | 1.44 |
| Ti19–Ti6 | 2.878 | 4 | 0.190 | 1.44 | 1.44 |
| Ti20–Ti7 | 2.878 | 4 | 0.194 | 1.44 | 1.44 |
| Ti21–Ti8 | 2.878 | 4 | 0.193 | 1.44 | 1.44 |
| Ti22–Ti9 | 2.878 | 4 | 0.194 | 1.44 | 1.44 |
| Ti18–Ti6 | 2.896 | 2 | 0.186 | 1.45 | 1.45 |
| Ti18–Ti19 | 2.897 | 2 | 0.186 | 1.45 | 1.45 |
| Ti16–Ti17 | 2.902 | 2 | 0.184 | 1.45 | 1.45 |
| Ti21–Ti23 | 2.902 | 2 | 0.191 | 1.45 | 1.45 |
| Ti23–Ti8 | 2.902 | 2 | 0.191 | 1.45 | 1.45 |
| Ti17–Ti5 | 2.914 | 2 | 0.181 | 1.46 | 1.46 |
| Ti10–Ti21 | 2.918 | 2 | 0.191 | 1.46 | 1.46 |
| Ti10–Ti8 | 2.920 | 2 | 0.191 | 1.46 | 1.46 |
| Ba2–Zn8 | 3.363 | 2 | 0.111 | 1.72 | 1.65 |
| Ba2–Zn8 | 3.364 | 2 | 0.111 | 1.72 | 1.65 |
| Ba1–Zn5 | 3.380 | 2 | 0.109 | 1.72 | 1.66 |
| Ba1–Zn5 | 3.381 | 2 | 0.108 | 1.72 | 1.66 |
| Ba2–Ti11 | 4.094 | 2 | 0.070 | 1.92 | 2.17 |
| Ba2–Ti24 | 4.113 | 1 | 0.069 | 1.89 | 2.22 |
| Ba2–Ti24 | 4.114 | 1 | 0.069 | 1.89 | 2.22 |
| Ba1–Ti15 | 4.117 | 1 | 0.068 | 1.89 | 2.22 |
| Ba1–Ti15 | 4.118 | 1 | 0.068 | 1.89 | 2.22 |
| Ba1–Ti4 | 4.119 | 2 | 0.068 | 1.89 | 2.22 |
| Ba1–Ba2 | 4.008 | 1 | 0.031 | 2.00 | 2.00 |
| Ba1–Ba1 | 4.069 | 1 | 0.033 | 2.03 | 2.03 |
| Ba2–Ba2 | 4.069 | 1 | 0.033 | 2.03 | 2.03 |
| Ba1–Ba1 | 4.072 | 1 | 0.033 | 2.04 | 2.04 |
| Ba2–Ba2 | 4.072 | 1 | 0.033 | 2.04 | 2.04 |

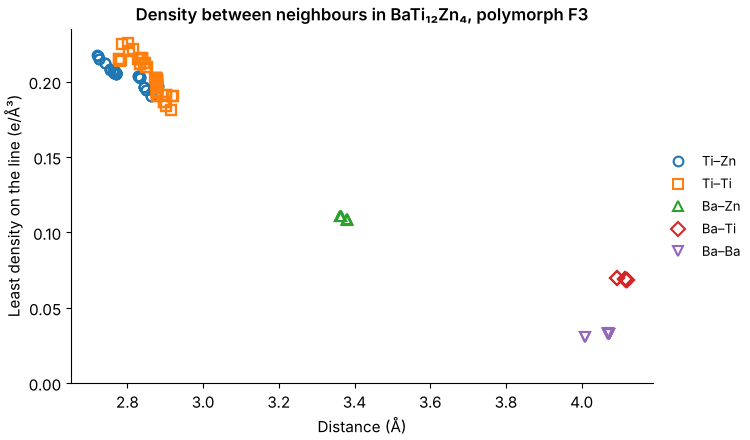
Ordering F3-62 (Cm). The least electron density on the straight line between each pair of neighbours, against their distance.

This is the density in e/Å³ along the densest contact of each pair of elements, against the share of the way from the first atom to the second.

| Share | Ti–Zn, 2.72 Å | Ti–Ti, 2.80 Å | Ba–Zn, 3.36 Å | Ba–Ti, 4.09 Å | Ba–Ba, 4.07 Å |
| --- | --- | --- | --- | --- | --- |
| 0.15 | 8.99 | 8.6 | 10 | 4.04 | 4.14 |
| 0.20 | 4.88 | 4.44 | 2.85 | 1.57 | 1.61 |
| 0.25 | 2.16 | 1.91 | 1.46 | 0.734 | 0.765 |
| 0.30 | 0.925 | 0.818 | 0.795 | 0.317 | 0.33 |
| 0.35 | 0.439 | 0.415 | 0.413 | 0.145 | 0.139 |
| 0.40 | 0.27 | 0.279 | 0.221 | 0.085 | 0.0651 |
| 0.45 | 0.222 | 0.235 | 0.138 | 0.0703 | 0.0395 |
| 0.50 | 0.221 | 0.225 | 0.112 | 0.0717 | 0.0334 |
| 0.55 | 0.248 | 0.235 | 0.118 | 0.0792 | 0.0395 |
| 0.60 | 0.311 | 0.278 | 0.146 | 0.089 | 0.065 |
| 0.65 | 0.445 | 0.412 | 0.203 | 0.104 | 0.139 |
| 0.70 | 0.778 | 0.809 | 0.326 | 0.14 | 0.33 |
| 0.75 | 1.78 | 1.89 | 0.655 | 0.274 | 0.765 |
| 0.80 | 5.26 | 4.4 | 1.87 | 0.866 | 1.61 |
| 0.85 | 17.5 | 8.53 | 7.46 | 3.2 | 4.14 |

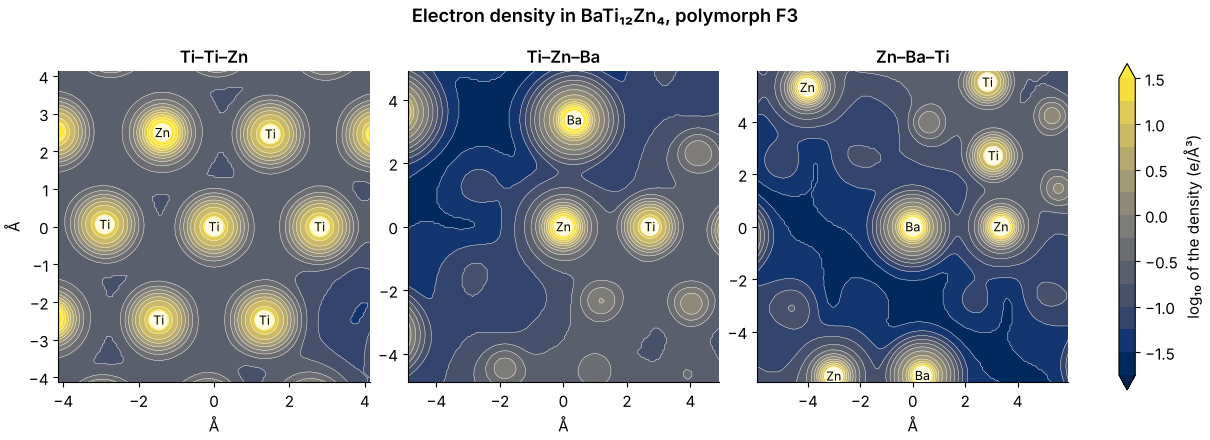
Ordering F3-62 (Cm). The density of all electrons in planes through Ti–Ti–Zn, Ti–Zn–Ba and Zn–Ba–Ti, with contours a quarter of a decade apart. Atoms within 0.35 Å of a plane are labelled.

The electron localisation function, ELF, is near 1 where electrons pair, 0.5 in a uniform gas, and near 0 between closed shells. It was found from the smooth valence orbitals on a grid of 24×24×240 points, so it is only qualitative near a nucleus, and means nothing inside the cores. These are its values along the same lines.

| Share | Ti–Zn | Ti–Ti | Ba–Zn | Ba–Ti | Ba–Ba |
| --- | --- | --- | --- | --- | --- |
| 0.25 | 0.71 | 0.66 | 0.90 | 0.83 | 0.84 |
| 0.30 | 0.43 | 0.35 | 0.84 | 0.56 | 0.66 |
| 0.35 | 0.18 | 0.16 | 0.66 | 0.18 | 0.27 |
| 0.40 | 0.11 | 0.13 | 0.33 | 0.07 | 0.06 |
| 0.45 | 0.15 | 0.19 | 0.14 | 0.11 | 0.02 |
| 0.50 | 0.28 | 0.23 | 0.13 | 0.22 | 0.02 |
| 0.55 | 0.34 | 0.19 | 0.23 | 0.30 | 0.02 |
| 0.60 | 0.29 | 0.13 | 0.34 | 0.29 | 0.06 |
| 0.65 | 0.25 | 0.15 | 0.30 | 0.17 | 0.27 |
| 0.70 | 0.24 | 0.34 | 0.23 | 0.08 | 0.65 |
| 0.75 | 0.18 | 0.64 | 0.23 | 0.12 | 0.85 |

| Pair | Mean ELF where the density is least |
| --- | --- |
| Ti–Zn | 0.21 |
| Ti–Ti | 0.24 |
| Ba–Zn | 0.14 |
| Ba–Ti | 0.13 |
| Ba–Ba | 0.02 |

Its maxima above 0.6 that lie over 0.45 Å from every nucleus mark bonding pairs, lone pairs, or the closed outer shell of an anion or a cation. One this close to a heavy atom can lie inside its core. In a void with almost no density the function is unreliable. This is the highest beside each site.

| Nearest site | ELF | Fractional position | Distance (Å) | Next nearest | Its distance (Å) |
| --- | --- | --- | --- | --- | --- |
| Ba1 | 0.90 | 0.667 0.667 0.096 | 0.83 | Zn5 | 3.11 |
| Ba2 | 0.90 | 0.458 0.500 0.175 | 0.82 | Zn8 | 3.19 |
| Ti19 | 0.83 | 0.333 0.333 0.529 | 0.49 | Zn4 | 2.46 |
| Ti6 | 0.83 | 0.833 0.833 0.529 | 0.49 | Zn4 | 2.47 |
| Ti22 | 0.83 | 0.792 0.792 0.742 | 0.50 | Zn7 | 2.41 |
| Ti7 | 0.83 | 0.417 0.917 0.679 | 0.50 | Zn6 | 2.40 |
| Ti3 | 0.83 | 0.333 0.333 0.829 | 0.49 | Ti14 | 2.42 |
| Ti23 | 0.83 | 0.042 0.042 0.933 | 0.51 | Ti10 | 2.45 |
| Ti20 | 0.83 | 0.917 0.417 0.679 | 0.50 | Zn1 | 2.40 |
| Ti14 | 0.83 | 0.833 0.833 0.829 | 0.49 | Ti3 | 2.42 |
| Ti9 | 0.83 | 0.292 0.292 0.742 | 0.50 | Zn2 | 2.41 |
| Ti4 | 0.83 | 0.417 0.083 0.996 | 0.50 | Zn5 | 2.40 |
| Ti13 | 0.83 | 0.375 0.750 0.596 | 0.50 | Zn6 | 2.32 |
| Ti2 | 0.83 | 0.708 0.375 0.592 | 0.50 | Ti13 | 2.41 |
| Ti15 | 0.83 | 0.917 0.417 0.996 | 0.49 | Zn5 | 2.39 |
| Ti16 | 0.83 | 0.083 0.125 0.338 | 0.47 | Zn3 | 2.43 |
| Ti17 | 0.83 | 0.125 0.625 0.392 | 0.49 | Ti12 | 2.40 |
| Ti12 | 0.83 | 0.292 0.167 0.442 | 0.47 | Zn4 | 2.42 |
| Ti11 | 0.83 | 0.583 0.042 0.275 | 0.50 | Zn8 | 2.45 |
| Ti18 | 0.83 | 0.167 0.792 0.492 | 0.50 | Ti6 | 2.44 |
| Ti1 | 0.83 | 0.667 0.792 0.442 | 0.47 | Zn4 | 2.42 |
| Ti24 | 0.83 | 0.042 0.583 0.275 | 0.51 | Zn8 | 2.45 |
| Ti5 | 0.83 | 0.625 0.583 0.338 | 0.48 | Zn3 | 2.43 |
| Ti10 | 0.83 | 0.375 0.417 0.933 | 0.49 | Ti21 | 2.49 |
| Ti21 | 0.83 | 0.000 0.500 0.896 | 0.49 | Ti23 | 2.50 |
| Ti8 | 0.83 | 0.500 0.000 0.896 | 0.49 | Ti23 | 2.48 |
| Zn5 | 0.72 | 0.000 0.000 0.992 | 1.80 | Ti4 | 2.00 |
| Zn7 | 0.71 | 0.875 0.375 0.738 | 1.82 | Ti9 | 2.00 |
| Zn6 | 0.71 | 0.833 0.833 0.683 | 1.82 | Ti20 | 2.00 |
| Zn1 | 0.71 | 0.333 0.333 0.683 | 1.82 | Ti7 | 2.00 |
| Zn2 | 0.71 | 0.375 0.875 0.738 | 1.82 | Ti22 | 2.00 |
| Zn8 | 0.71 | 0.125 0.125 0.279 | 1.76 | Ti11 | 1.97 |
| Zn4 | 0.61 | 0.208 0.250 0.483 | 1.90 | Ti12 | 1.92 |
| Zn3 | 0.61 | 0.167 0.208 0.383 | 1.93 | Ti12 | 1.95 |

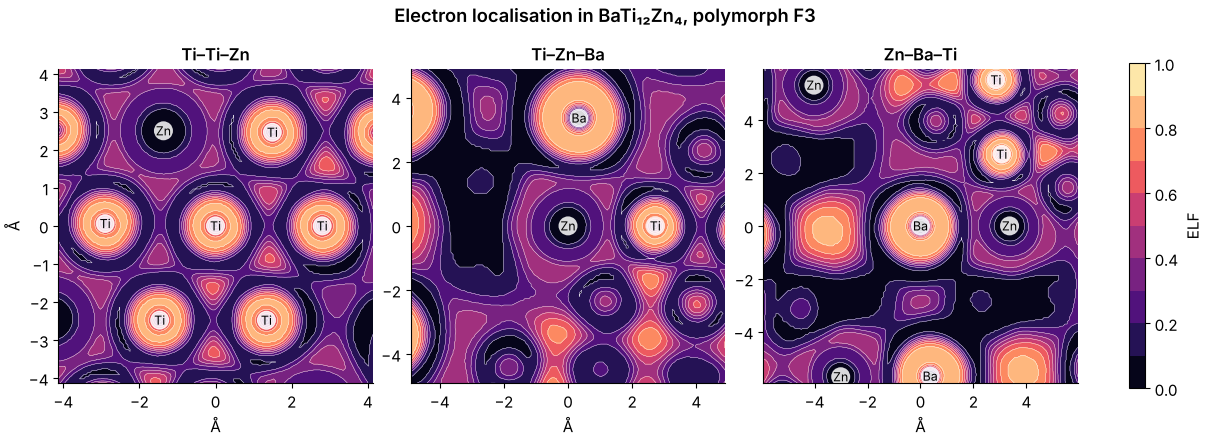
Ordering F3-62 (Cm). The electron localisation function of the valence electrons in planes through Ti–Ti–Zn, Ti–Zn–Ba and Zn–Ba–Ti. Atoms within 0.35 Å of a plane are labelled, and values inside their cores mean nothing. Any specks or ragged edges where the density is low are numerical noise.

VASP averages an electron's electrostatic energy in the smooth density over a small sphere round each nucleus. Between atoms of one element, a lower energy tends to bind the core electrons more tightly. It isn't a core level, which also feels exchange and correlation, and the true shape of the atom's own shells inside its sphere. So calculated core levels can split by more or less. These are VASP's values in eV, with the atoms in order of atomic number.

```
 average (electrostatic) potential at core
       1-101.7309       2-101.9949       3-101.9213       4-101.9319       5-101.8607
       6-101.8902       7-102.0695       8-101.7348       9-102.0763      10-101.7107
      11-102.0342      12-101.7320      13-102.0003      14-101.9322      15-101.9337
      16-101.8814      17-101.6838      18-101.6756      19-101.8929      20-102.0723
      21-101.7356      22-102.0778      23-101.7312      24-102.0244      25 -67.0060
      26 -66.9761      27 -66.6130      28 -66.6076      29 -66.9969      30 -67.0064
      31 -66.9749      32 -67.0219      33 -86.6871      34 -86.6281
```

| Site | Energy at the core (eV) | Below the element's mean (eV) | Madelung potential of the Bader charges (V) |
| --- | --- | --- | --- |
| Ba1 | -86.687 | +0.03 | -11.07 |
| Ba2 | -86.628 | -0.03 | -7.57 |
| Ti1 | -101.731 | -0.16 | -4.69 |
| Ti2 | -101.995 | +0.11 | +1.19 |
| Ti3 | -101.921 | +0.03 | -5.27 |
| Ti4 | -101.932 | +0.04 | -7.17 |
| Ti5 | -101.861 | -0.03 | -0.24 |
| Ti6 | -101.890 | 0.00 | +4.01 |
| Ti7 | -102.070 | +0.18 | -0.56 |
| Ti8 | -101.735 | -0.15 | +2.83 |
| Ti9 | -102.076 | +0.19 | -2.79 |
| Ti10 | -101.711 | -0.18 | +1.21 |
| Ti11 | -102.034 | +0.15 | -2.27 |
| Ti12 | -101.732 | -0.16 | -4.69 |
| Ti13 | -102.000 | +0.11 | +1.27 |
| Ti14 | -101.932 | +0.04 | -5.31 |
| Ti15 | -101.934 | +0.05 | -6.93 |
| Ti16 | -101.881 | -0.01 | -1.30 |
| Ti17 | -101.684 | -0.20 | -3.79 |
| Ti18 | -101.676 | -0.21 | -0.86 |
| Ti19 | -101.893 | 0.00 | +3.99 |
| Ti20 | -102.072 | +0.18 | -0.63 |
| Ti21 | -101.736 | -0.15 | +2.82 |
| Ti22 | -102.078 | +0.19 | -2.77 |
| Ti23 | -101.731 | -0.16 | +0.50 |
| Ti24 | -102.024 | +0.14 | -1.97 |
| Zn1 | -67.006 | +0.11 | +9.67 |
| Zn2 | -66.976 | +0.08 | +3.11 |
| Zn3 | -66.613 | -0.29 | +12.39 |
| Zn4 | -66.608 | -0.29 | +15.06 |
| Zn5 | -66.997 | +0.10 | +2.39 |
| Zn6 | -67.006 | +0.11 | +9.68 |
| Zn7 | -66.975 | +0.07 | +3.11 |
| Zn8 | -67.022 | +0.12 | +8.78 |

The Madelung potentials are Ewald sums over point charges at the other nuclei. A higher one binds electrons more tightly, but it leaves out the atom's own charge and the shapes of its neighbours, so it need not follow small shifts. Their energy, E = ½ Σ qV, is -1.70 eV per atom with the Bader charges.

### Ordering F3-1 (Cm)

The cell has 34 atoms, and these vectors in Å, which fix the axes x, y and z and all fractional coordinates: a₁ = (2.9636, -2.9637, 0.0000); a₂ = (2.9636, 2.9637, 0.0000); a₃ = (-2.9375, 0.0000, 36.8363). The density is that of r²SCAN+rVV10 in VASP at 600 eV, on an 8×8×1 mesh of k-points, and is tabulated on a grid of 72×72×640 points.

```
       N       E                     dE             d eps       ncg     rms          rms(c)
DAV:   1    -0.712570190792E+03   -0.71257E+03   -0.16380E+02 18008   0.118E+02    0.762E+01
DAV:   2    -0.163820318776E+05   -0.15669E+05   -0.15881E+05 17904   0.119E+03    0.139E+03
DAV:   3    -0.153887644678E+05    0.99327E+03   -0.45244E+04 19580   0.177E+03    0.640E+02
DAV:   4     0.593184109590E+03    0.15982E+05   -0.12825E+04 13518   0.146E+03    0.255E+02
DAV:   5     0.175111502703E+04    0.11579E+04   -0.17327E+04 18832   0.872E+02    0.204E+02
DAV:   6     0.191191043189E+03   -0.15599E+04   -0.17370E+04 19640   0.817E+02    0.946E+01
DAV:   7    -0.462411266807E+03   -0.65360E+03   -0.69357E+03 18728   0.763E+02    0.747E+01
DAV:   8    -0.402358069459E+03    0.60053E+02   -0.24593E+03 18776   0.427E+02    0.389E+01
DAV:   9    -0.479708804228E+03   -0.77351E+02   -0.93251E+02 17880   0.173E+02    0.307E+01
DAV:  10    -0.484132582776E+03   -0.44238E+01   -0.30162E+02 19040   0.934E+01    0.215E+01
DAV:  11    -0.487062086530E+03   -0.29295E+01   -0.13245E+02 18968   0.531E+01    0.190E+01
DAV:  12    -0.490050787872E+03   -0.29887E+01   -0.64141E+01 18408   0.336E+01    0.175E+01
DAV:  13    -0.488004638447E+03    0.20461E+01   -0.41882E+01 17568   0.235E+01    0.153E+01
DAV:  14    -0.485221093615E+03    0.27835E+01   -0.28968E+01 17384   0.219E+01    0.126E+01
DAV:  15    -0.484064698602E+03    0.11564E+01   -0.19441E+01 17224   0.174E+01    0.114E+01
DAV:  16    -0.485983229288E+03   -0.19185E+01   -0.17638E+01 17312   0.182E+01    0.138E+01
DAV:  17    -0.484492241685E+03    0.14910E+01   -0.93215E+00 17888   0.103E+01    0.116E+01
DAV:  18    -0.483960608188E+03    0.53163E+00   -0.48782E+00 16560   0.834E+00    0.102E+01
DAV:  19    -0.482898781636E+03    0.10618E+01   -0.42870E+00 17368   0.752E+00    0.746E+00
DAV:  20    -0.483409109511E+03   -0.51033E+00   -0.32682E+00 17304   0.698E+00    0.772E+00
DAV:  21    -0.482389418731E+03    0.10197E+01   -0.38692E+00 16840   0.602E+00    0.453E+00
DAV:  22    -0.482494323785E+03   -0.10491E+00   -0.11223E+00 16624   0.287E+00    0.416E+00
DAV:  23    -0.482441981085E+03    0.52343E-01   -0.80580E-01 17512   0.255E+00    0.379E+00
DAV:  24    -0.482485442491E+03   -0.43461E-01   -0.72172E-01 17232   0.260E+00    0.397E+00
DAV:  25    -0.482376566443E+03    0.10888E+00   -0.76177E-01 16672   0.401E+00    0.351E+00
DAV:  26    -0.482302467431E+03    0.74099E-01   -0.52637E-01 17040   0.338E+00    0.276E+00
DAV:  27    -0.482303478940E+03   -0.10115E-02   -0.21939E-01 17208   0.173E+00    0.248E+00
DAV:  28    -0.482308408607E+03   -0.49297E-02   -0.15439E-01 16648   0.167E+00    0.228E+00
DAV:  29    -0.482298154919E+03    0.10254E-01   -0.12856E-01 17072   0.141E+00    0.208E+00
DAV:  30    -0.482297301896E+03    0.85302E-03   -0.78198E-02 18288   0.890E-01    0.192E+00
DAV:  31    -0.482300753104E+03   -0.34512E-02   -0.48732E-02 17856   0.603E-01    0.181E+00
DAV:  32    -0.482301867235E+03   -0.11141E-02   -0.36087E-02 17152   0.509E-01    0.165E+00
DAV:  33    -0.482300485879E+03    0.13814E-02   -0.28683E-02 17392   0.520E-01    0.153E+00
DAV:  34    -0.482302524174E+03   -0.20383E-02   -0.17932E-02 16256   0.347E-01    0.147E+00
DAV:  35    -0.482303058197E+03   -0.53402E-03   -0.11871E-02 15896   0.249E-01    0.137E+00
DAV:  36    -0.482303334595E+03   -0.27640E-03   -0.88193E-03 15792   0.232E-01    0.124E+00
DAV:  37    -0.482303578536E+03   -0.24394E-03   -0.66361E-03 14872   0.196E-01    0.115E+00
DAV:  38    -0.482303622176E+03   -0.43640E-04   -0.46519E-03 12824   0.146E-01    0.110E+00
DAV:  39    -0.482303712216E+03   -0.90040E-04   -0.33792E-03 12640   0.113E-01    0.105E+00
DAV:  40    -0.482303602757E+03    0.10946E-03   -0.25308E-03 13656   0.120E-01    0.976E-01
DAV:  41    -0.482303125329E+03    0.47743E-03   -0.21331E-03 14992   0.167E-01    0.830E-01
DAV:  42    -0.482302646327E+03    0.47900E-03   -0.17744E-03 15008   0.182E-01    0.668E-01
DAV:  43    -0.482302392253E+03    0.25407E-03   -0.13091E-03 14742   0.141E-01    0.545E-01
DAV:  44    -0.482301957813E+03    0.43444E-03   -0.13680E-03 14936   0.214E-01    0.345E-01
DAV:  45    -0.482301794270E+03    0.16354E-03   -0.11240E-03 15228   0.181E-01    0.200E-01
DAV:  46    -0.482301753684E+03    0.40586E-04   -0.72710E-04 13616   0.141E-01    0.883E-02
DAV:  47    -0.482301941593E+03   -0.18791E-03   -0.14316E-03 15996   0.220E-01    0.119E-01
DAV:  48    -0.482301886785E+03    0.54808E-04   -0.43284E-04 14152   0.118E-01    0.930E-02
DAV:  49    -0.482301806159E+03    0.80626E-04   -0.55408E-04 13696   0.114E-01    0.325E-02
DAV:  50    -0.482301821494E+03   -0.15335E-04   -0.20993E-04  9976   0.639E-02    0.184E-02
DAV:  51    -0.482301826159E+03   -0.46648E-05   -0.11959E-04  7696   0.457E-02    0.155E-02
DAV:  52    -0.482301822016E+03    0.41428E-05   -0.96328E-05  7688   0.404E-02
   1 F= -.48230182E+03 E0= -.48220852E+03  d E =-.186614E+00
```

This is critic2's table, with the atoms in order of atomic number. Volumes are in bohr³, each of 0.14818 Å³. The last column has the valence electrons in each basin, and the columns cp, ncp and mult, which label the sites, aren't used. Nor are Pop and Lap, the sums of the whole density and its Laplacian, which the cusps spoil.

```
* Integrated atomic properties
# Integrable properties 1 to 4
# Id   cp   ncp   Name  Z   mult     Volume            Pop             Lap          electrons
  1    1    1      Ti   22  --   9.13120413E+01  2.05301916E+01  2.67153659E-01  1.13054533E+01
  2    2    2      Ti   22  --   1.01691933E+02  2.19612418E+01 -2.47395707E-01  1.15653685E+01
  3    3    3      Ti   22  --   1.06841484E+02  2.14986230E+01 -1.40404398E-01  1.17287768E+01
  4    4    4      Ti   22  --   1.06561231E+02  2.09871541E+01 -6.86556516E-01  1.17224095E+01
  5    5    5      Ti   22  --   1.00300367E+02  2.08481003E+01  5.63768095E-01  1.15319706E+01
  6    6    6      Ti   22  --   1.09945738E+02  2.09143117E+01 -4.15359670E-01  1.15158428E+01
  7    7    7      Ti   22  --   9.79179304E+01  2.15306806E+01  2.87019634E-01  1.14214023E+01
  8    8    8      Ti   22  --   9.17294824E+01  2.06030412E+01  4.52822300E-01  1.13093707E+01
  9    9    9      Ti   22  --   1.13765413E+02  2.11817628E+01  2.96534267E-01  1.18973955E+01
  10   10   10     Ti   22  --   1.14001245E+02  2.10577286E+01  3.32366236E-01  1.19014957E+01
  11   11   11     Ti   22  --   9.79627693E+01  2.14310675E+01  4.42962710E-01  1.14201124E+01
  12   12   12     Ti   22  --   1.09824252E+02  2.09523513E+01  1.09504951E-01  1.15127305E+01
  13   13   13     Ti   22  --   9.14244608E+01  2.05324289E+01  3.28717348E-01  1.13095760E+01
  14   14   2      Ti   22  --   1.01691933E+02  2.19612418E+01 -2.47395707E-01  1.15653685E+01
  15   15   14     Ti   22  --   1.06750634E+02  2.15430037E+01 -1.29027764E-01  1.17263497E+01
  16   16   4      Ti   22  --   1.06561231E+02  2.09871541E+01 -6.86556518E-01  1.17224095E+01
  17   17   15     Ti   22  --   1.00594917E+02  2.08473869E+01  6.77500937E-01  1.15407728E+01
  18   18   6      Ti   22  --   1.09945738E+02  2.09143117E+01 -4.15359670E-01  1.15158428E+01
  19   19   16     Ti   22  --   9.12026859E+01  2.13558030E+01 -6.17580273E-02  1.13090143E+01
  20   20   8      Ti   22  --   9.17294824E+01  2.06030412E+01  4.52822299E-01  1.13093707E+01
  21   21   9      Ti   22  --   1.13765413E+02  2.11817628E+01  2.96534267E-01  1.18973955E+01
  22   22   17     Ti   22  --   1.13949008E+02  2.10426999E+01  2.82085308E-01  1.19001147E+01
  23   23   18     Ti   22  --   9.14157455E+01  2.13906506E+01  2.86451102E-01  1.13117699E+01
  24   24   12     Ti   22  --   1.09824252E+02  2.09523513E+01  1.09504951E-01  1.15127305E+01
  25   25   19     Zn   30  --   1.27929809E+02  3.72568241E+01 -9.68422566E-01  1.31072612E+01
  26   26   20     Zn   30  --   1.28417280E+02  3.09075612E+01  1.03848118E-02  1.30911512E+01
  27   27   21     Zn   30  --   1.28120978E+02  4.25674760E+01 -6.54637643E-02  1.31038069E+01
  28   28   22     Zn   30  --   2.35612387E+02  3.16619784E+01 -2.60764789E-01  1.34873029E+01
  29   29   19     Zn   30  --   1.27929809E+02  3.72568241E+01 -9.68422565E-01  1.31072612E+01
  30   30   23     Zn   30  --   1.28454741E+02  3.08447156E+01 -1.17791694E-01  1.30928545E+01
  31   31   21     Zn   30  --   1.28120978E+02  4.25674760E+01 -6.54637627E-02  1.31038069E+01
  32   32   24     Zn   30  --   2.35131777E+02  3.17460772E+01 -1.25220519E-01  1.34853781E+01
  33   33   25     Ba   56  --   2.84916330E+02  5.39416752E+01  3.25878493E-02  9.12651829E+00
  34   34   26     Ba   56  --   2.86089214E+02  5.60879949E+01  6.28955786E-01  9.13244554E+00
  35    --   --    ??   --  --   4.26590974E+00  1.42555585E-01  5.28211995E-02  1.42553329E-01
  36    --   --    ??   --  --   4.26761480E+00  1.42533470E-01 -2.94351789E-02  1.42531181E-01
  37    --   --    ??   --  --   4.26761480E+00  1.42533470E-01 -2.94351789E-02  1.42531181E-01
  38    --   --    ??   --  --   4.26771429E+00  1.42468896E-01  4.59478425E-02  1.42466667E-01
  39    --   --    ??   --  --   3.99235627E+00  1.31072380E-01  2.43333954E-02  1.31071825E-01
  40    --   --    ??   --  --   4.02140433E+00  1.31412448E-01 -5.10302875E-02  1.31411796E-01
  41    --   --    ??   --  --   4.02140433E+00  1.31412448E-01 -5.10302874E-02  1.31411796E-01
  42    --   --    ??   --  --   3.98008637E+00  1.30296266E-01  8.43688874E-03  1.30289696E-01
  43    --   --    ??   --  --   4.01190662E+00  1.30969104E-01 -2.96468472E-02  1.30962585E-01
  44    --   --    ??   --  --   4.01190662E+00  1.30969104E-01 -2.96468473E-02  1.30962585E-01
  45    --   --    ??   --  --   4.02700790E+00  1.31068095E-01  1.70864633E-02  1.31061577E-01
  46    --   --    ??   --  --   4.05968847E+00  1.32052049E-01  1.38677739E-02  1.32051584E-01
  47    --   --    ??   --  --   2.23129120E+00  7.06526361E-02 -1.73324709E-02  7.06515341E-02
  48    --   --    ??   --  --   2.15882666E+00  6.82104241E-02 -4.54337706E-02  6.82093536E-02
  49    --   --    ??   --  --   2.15882666E+00  6.82104241E-02 -4.54337707E-02  6.82093536E-02
  50    --   --    ??   --  --   2.06106635E+00  6.50044255E-02 -6.49967759E-03  6.50033079E-02
  51    --   --    ??   --  --   2.09493717E+00  6.58798474E-02  4.93724039E-04  6.58810533E-02
  52    --   --    ??   --  --   1.29168459E+00  4.06205605E-02  1.74938858E-03  4.06214578E-02
  53    --   --    ??   --  --   1.29168459E+00  4.06205605E-02  1.74938858E-03  4.06214578E-02
  54    --   --    ??   --  --   2.14603791E+00  6.73679113E-02  3.56099853E-03  6.73691678E-02
  55    --   --    ??   --  --   1.95019609E+00  5.77981968E-02 -9.57957943E-03  5.78004919E-02
  56    --   --    ??   --  --   1.93329139E+00  5.72125240E-02 -4.00284059E-02  5.72146876E-02
  57    --   --    ??   --  --   1.93329139E+00  5.72125240E-02 -4.00284059E-02  5.72146876E-02
  58    --   --    ??   --  --   1.91541151E+00  5.65938225E-02 -3.66806079E-03  5.65959829E-02
  59    --   --    ??   --  --   1.66731896E+00  4.83680282E-02  1.09036044E-02  4.83703815E-02
  60    --   --    ??   --  --   1.67091910E+00  4.83418150E-02 -2.12097208E-02  4.83441901E-02
  61    --   --    ??   --  --   1.67091910E+00  4.83418150E-02 -2.12097208E-02  4.83441901E-02
  62    --   --    ??   --  --   1.62312290E+00  4.69060203E-02  3.50315560E-03  4.69067669E-02
  63    --   --    ??   --  --   1.65290378E+00  4.77683138E-02  1.71399171E-02  4.77704294E-02
  64    --   --    ??   --  --   1.57552519E+00  4.54164421E-02  6.00625721E-03  4.54172033E-02
  65    --   --    ??   --  --   1.57552519E+00  4.54164421E-02  6.00625698E-03  4.54172033E-02
  66    --   --    ??   --  --   1.52841232E+00  4.39056188E-02  7.29082047E-04  4.39060082E-02
------------------------------------------------------------------------------------------------
  Sum                            4.36675849E+03  9.04355885E+02 -8.75437678E-12  4.04000005E+02
```

critic2 took 11.8 s, reading the grids included, with 16 threads (AMD EPYC).

The basins hold 404.000 of the cell's 404 valence electrons, and fill 647.09 of its 647.09 Å³. An atom's charge is the valence count that the calculation gives it, less the electrons N in its basin. Its radius is that of a sphere of the basin's volume.

| Site | Atoms | Fractional position | Valence | N | Charge (e) | Volume (Å³) | Radius (Å) |
| --- | --- | --- | --- | --- | --- | --- | --- |
| Ba1 | 1 | 0.460 0.460 0.918 | 10 | 9.127 | +0.873 | 42.22 | 2.16 |
| Ba2 | 1 | 0.401 0.401 0.808 | 10 | 9.132 | +0.868 | 42.39 | 2.16 |
| Ti1 | 1 | 0.283 0.283 0.570 | 12 | 11.306 | +0.694 | 13.53 | 1.48 |
| Ti2 | 2 | 0.210 0.710 0.423 | 12 | 11.565 | +0.435 | 15.07 | 1.53 |
| Ti3 | 1 | 0.684 0.684 0.371 | 12 | 11.729 | +0.271 | 15.83 | 1.56 |
| Ti4 | 2 | 0.604 0.105 0.209 | 12 | 11.722 | +0.278 | 15.79 | 1.56 |
| Ti5 | 1 | 0.579 0.579 0.157 | 12 | 11.532 | +0.468 | 14.86 | 1.53 |
| Ti6 | 2 | 0.506 0.007 0.011 | 12 | 11.516 | +0.484 | 16.29 | 1.57 |
| Ti7 | 1 | 0.330 0.330 0.665 | 12 | 11.421 | +0.579 | 14.51 | 1.51 |
| Ti8 | 2 | 0.258 0.758 0.519 | 12 | 11.309 | +0.691 | 13.59 | 1.48 |
| Ti9 | 2 | 0.657 0.158 0.317 | 12 | 11.897 | +0.103 | 16.86 | 1.59 |
| Ti10 | 1 | 0.631 0.631 0.263 | 12 | 11.902 | +0.098 | 16.89 | 1.59 |
| Ti11 | 1 | 0.531 0.531 0.061 | 12 | 11.420 | +0.580 | 14.52 | 1.51 |
| Ti12 | 2 | 0.355 0.855 0.716 | 12 | 11.513 | +0.487 | 16.27 | 1.57 |
| Ti13 | 1 | 0.783 0.783 0.570 | 12 | 11.310 | +0.690 | 13.55 | 1.48 |
| Ti14 | 1 | 0.184 0.184 0.371 | 12 | 11.726 | +0.274 | 15.82 | 1.56 |
| Ti15 | 1 | 0.079 0.079 0.157 | 12 | 11.541 | +0.459 | 14.91 | 1.53 |
| Ti16 | 1 | 0.830 0.830 0.665 | 12 | 11.309 | +0.691 | 13.51 | 1.48 |
| Ti17 | 1 | 0.131 0.131 0.263 | 12 | 11.900 | +0.100 | 16.89 | 1.59 |
| Ti18 | 1 | 0.031 0.031 0.061 | 12 | 11.312 | +0.688 | 13.55 | 1.48 |
| Zn1 | 2 | 0.307 0.807 0.617 | 12 | 13.107 | -1.107 | 18.96 | 1.65 |
| Zn2 | 1 | 0.234 0.234 0.471 | 12 | 13.091 | -1.091 | 19.03 | 1.66 |
| Zn3 | 2 | 0.555 0.056 0.109 | 12 | 13.104 | -1.104 | 18.99 | 1.65 |
| Zn4 | 1 | 0.983 0.983 0.964 | 12 | 13.487 | -1.487 | 34.91 | 2.03 |
| Zn5 | 1 | 0.734 0.734 0.471 | 12 | 13.093 | -1.093 | 19.04 | 1.66 |
| Zn6 | 1 | 0.878 0.878 0.763 | 12 | 13.485 | -1.485 | 34.84 | 2.03 |

The density also has 32 maxima away from the nuclei, whose 2.71 electrons a cell belong to no atom here. The largest holds 0.14.

For an error bar the charges were found again in r²SCAN with lighter settings: 500 eV, a 6×6×1 mesh, a grid of 60×60×512 points and no rVV10.

```
* Integrated atomic properties
# Integrable properties 1 to 4
# Id   cp   ncp   Name  Z   mult     Volume            Pop             Lap          electrons
  1    1    1      Ti   22  --   9.33638986E+01  2.17803488E+01 -3.86343934E+00  1.13704820E+01
  2    2    2      Ti   22  --   1.04122563E+02  2.05209931E+01  3.40614797E+00  1.16401224E+01
  3    3    3      Ti   22  --   1.08885522E+02  2.49757816E+01 -1.00737852E+00  1.17895819E+01
  4    4    4      Ti   22  --   1.08714870E+02  2.20363318E+01  2.07140298E-02  1.17857505E+01
  5    5    5      Ti   22  --   1.03844706E+02  2.09397257E+01  1.19317884E+00  1.16434830E+01
  6    6    6      Ti   22  --   1.12562547E+02  2.04771528E+01  4.25297180E-02  1.15939767E+01
  7    7    7      Ti   22  --   1.00034756E+02  2.10541729E+01  6.94705050E-02  1.14813372E+01
  8    8    8      Ti   22  --   9.40484076E+01  2.03783198E+01  1.60875703E+00  1.13837285E+01
  9    9    9      Ti   22  --   1.16899175E+02  2.11144762E+01  2.61651745E-01  1.19892828E+01
  10   10   10     Ti   22  --   1.16943910E+02  2.32724096E+01 -6.62907297E-01  1.19889911E+01
  11   11   11     Ti   22  --   1.00267596E+02  2.15951151E+01  9.89677651E-01  1.14858458E+01
  12   12   12     Ti   22  --   1.12538015E+02  2.07901740E+01 -7.47316436E-02  1.15935279E+01
  13   13   13     Ti   22  --   9.35154780E+01  2.15725771E+01 -3.59778432E+00  1.13761838E+01
  14   14   2      Ti   22  --   1.04122563E+02  2.05209931E+01  3.40614797E+00  1.16401224E+01
  15   15   14     Ti   22  --   1.08757134E+02  2.45908028E+01 -8.24341006E-01  1.17862434E+01
  16   16   4      Ti   22  --   1.08714870E+02  2.20363318E+01  2.07140299E-02  1.17857505E+01
  17   17   15     Ti   22  --   1.04089483E+02  2.09106285E+01  1.51201602E+00  1.16511499E+01
  18   18   6      Ti   22  --   1.12562547E+02  2.04771528E+01  4.25297180E-02  1.15939767E+01
  19   19   16     Ti   22  --   9.30760463E+01  2.08944047E+01 -6.15506042E-01  1.13689321E+01
  20   20   8      Ti   22  --   9.40484076E+01  2.03783198E+01  1.60875703E+00  1.13837285E+01
  21   21   9      Ti   22  --   1.16899175E+02  2.11144762E+01  2.61651745E-01  1.19892828E+01
  22   22   17     Ti   22  --   1.17306209E+02  2.42451561E+01 -1.34310014E-01  1.19999928E+01
  23   23   18     Ti   22  --   9.35000048E+01  2.14945668E+01  2.70795027E-01  1.13794855E+01
  24   24   12     Ti   22  --   1.12538015E+02  2.07901740E+01 -7.47316436E-02  1.15935279E+01
  25   25   19     Zn   30  --   1.27510171E+02  2.98080295E+01  1.47640724E+00  1.30965856E+01
  26   26   20     Zn   30  --   1.28012250E+02  5.50996808E+01 -2.05443414E+00  1.30807530E+01
  27   27   21     Zn   30  --   1.27780074E+02  3.03964582E+01 -1.12033623E+00  1.30943908E+01
  28   28   22     Zn   30  --   2.36855771E+02  3.12598171E+01  9.63345793E-02  1.34831043E+01
  29   29   19     Zn   30  --   1.27510171E+02  2.98080295E+01  1.47640724E+00  1.30965856E+01
  30   30   23     Zn   30  --   1.28041899E+02  5.39071934E+01 -1.65886894E+00  1.30821417E+01
  31   31   21     Zn   30  --   1.27780074E+02  3.03964582E+01 -1.12033623E+00  1.30943908E+01
  32   32   24     Zn   30  --   2.35553211E+02  3.00672894E+01 -2.97561366E-01  1.34801202E+01
  33   33   25     Ba   56  --   2.82151715E+02  5.29775442E+01 -3.58740722E-01  9.11397954E+00
  34   34   26     Ba   56  --   2.82805655E+02  6.02695459E+01  2.33553903E-01  9.11564241E+00
  35    --   --    ??   --  --   2.24376820E+00  7.64774694E-02  3.86735424E-02  7.64004098E-02
  36    --   --    ??   --  --   2.34329108E+00  7.98376648E-02 -2.00204910E-02  7.97533519E-02
  37    --   --    ??   --  --   2.34329108E+00  7.98376648E-02 -2.00204909E-02  7.97533519E-02
  38    --   --    ??   --  --   2.23619600E+00  7.61426114E-02  2.53328278E-02  7.60591699E-02
  39    --   --    ??   --  --   1.94860327E+00  6.58805590E-02  1.36771771E-01  6.58899379E-02
  40    --   --    ??   --  --   1.92309176E+00  6.46975457E-02 -1.66519071E-02  6.47065800E-02
  41    --   --    ??   --  --   1.92309176E+00  6.46975457E-02 -1.66519071E-02  6.47065800E-02
  42    --   --    ??   --  --   1.95596378E+00  6.59706480E-02  4.03768786E-02  6.59490892E-02
  43    --   --    ??   --  --   1.98222484E+00  6.66763835E-02 -8.00086704E-03  6.66552859E-02
  44    --   --    ??   --  --   1.98222484E+00  6.66763835E-02 -8.00086704E-03  6.66552859E-02
  45    --   --    ??   --  --   1.99882091E+00  6.70504219E-02  2.09667835E-02  6.70272228E-02
  46    --   --    ??   --  --   1.95851842E+00  6.55860986E-02 -8.75754184E-03  6.55948131E-02
  47    --   --    ??   --  --   3.47302163E-01  1.11542574E-02  2.52270921E-03  1.11551062E-02
  48    --   --    ??   --  --   3.65114941E-01  1.17085997E-02 -8.04436635E-03  1.17093851E-02
  49    --   --    ??   --  --   5.18428940E-01  1.56798106E-02 -4.50946359E-03  1.56882975E-02
  50    --   --    ??   --  --   5.18428940E-01  1.56798106E-02 -4.50946359E-03  1.56882975E-02
  51    --   --    ??   --  --   3.99466455E-01  1.20583294E-02  4.39522894E-03  1.20647346E-02
  52    --   --    ??   --  --   2.90098256E-01  8.57222135E-03 -1.69620614E-03  8.57690024E-03
  53    --   --    ??   --  --   3.36860789E-01  9.91085301E-03 -5.43124645E-03  9.91650581E-03
  54    --   --    ??   --  --   2.40070650E-01  7.03498982E-03 -7.11974791E-04  7.04076420E-03
  55    --   --    ??   --  --   2.40070650E-01  7.03498982E-03 -7.11974788E-04  7.04076420E-03
  56    --   --    ??   --  --   1.78956369E-01  4.60890103E-03 -2.66272937E-01  4.61140342E-03
  57    --   --    ??   --  --   2.06948778E-01  5.32000791E-03 -4.59755980E-02  5.32262311E-03
  58    --   --    ??   --  --   2.06948778E-01  5.32000791E-03 -4.59755979E-02  5.32262311E-03
  59    --   --    ??   --  --   1.73442758E-01  4.45711255E-03 -2.47186205E-01  4.45975660E-03
  60    --   --    ??   --  --   7.44032866E-01  2.97309143E-03  3.65319196E-02  2.97192443E-03
  61    --   --    ??   --  --   1.79634812E+00  7.10963644E-03 -1.08477085E-01  7.10832135E-03
------------------------------------------------------------------------------------------------
  Sum                            4.36675849E+03  9.22918786E+02  7.61640750E-12  4.04000009E+02
```

critic2 took 6.5 s, reading the grids included, with 16 threads (AMD EPYC).

The error bar is the size of the change in each element's mean. It covers the settings, but neither the functional nor the choice of how to divide space.

| Element | First run (e) | Lighter settings (e) | ± |
| --- | --- | --- | --- |
| Ba | +0.871 | +0.885 | 0.015 |
| Ti | +0.439 | +0.363 | 0.077 |
| Zn | -1.197 | -1.189 | 0.009 |

Hirshfeld's rule divides space otherwise. It shares the density at each point among the atoms in proportion to their free, neutral densities, and usually gives smaller charges. Here it was applied to the smooth valence density of the first run.

```
* Integrated atomic properties
# Integrable properties 1 to 4
# Id   cp   ncp   Name  Z   mult     Volume            Pop             Lap          electrons
  1    1    1      Ti   22  --   1.13965043E+02  2.12652302E+01  9.29612732E-01  1.20315242E+01
  2    2    2      Ti   22  --   1.15634002E+02  2.24210278E+01  7.88220181E-01  1.20165529E+01
  3    3    3      Ti   22  --   1.16488047E+02  2.17864578E+01  5.73687592E-02  1.20162515E+01
  4    4    4      Ti   22  --   1.16406893E+02  2.12814308E+01  6.00149535E-02  1.20163275E+01
  5    5    5      Ti   22  --   1.15174743E+02  2.13407522E+01  9.26234139E-01  1.20159147E+01
  6    6    6      Ti   22  --   1.31461681E+02  2.14312325E+01  4.60266831E-01  1.20272360E+01
  7    7    7      Ti   22  --   1.15162730E+02  2.21563782E+01  8.67681532E-01  1.20384005E+01
  8    8    8      Ti   22  --   1.14420724E+02  2.13331233E+01  8.54285876E-01  1.20306003E+01
  9    9    9      Ti   22  --   1.17245865E+02  2.12842576E+01  4.50645950E-03  1.19998998E+01
  10   10   10     Ti   22  --   1.17345486E+02  2.11556362E+01  1.59588711E-03  1.19994079E+01
  11   11   11     Ti   22  --   1.15352780E+02  2.20568916E+01  9.15770132E-01  1.20372931E+01
  12   12   12     Ti   22  --   1.31442361E+02  2.14721394E+01  4.59593498E-01  1.20269438E+01
  13   13   13     Ti   22  --   1.13962435E+02  2.12637864E+01  9.27491351E-01  1.20319673E+01
  14   14   2      Ti   22  --   1.15634002E+02  2.24210278E+01  7.88220181E-01  1.20165529E+01
  15   15   14     Ti   22  --   1.16483689E+02  2.18331933E+01  5.55251981E-02  1.20161981E+01
  16   16   4      Ti   22  --   1.16406893E+02  2.12814308E+01  6.00149535E-02  1.20163275E+01
  17   17   15     Ti   22  --   1.15182550E+02  2.13315693E+01  9.24826450E-01  1.20162710E+01
  18   18   6      Ti   22  --   1.31461681E+02  2.14312325E+01  4.60266831E-01  1.20272360E+01
  19   19   16     Ti   22  --   1.14194694E+02  2.20888757E+01  9.06912057E-01  1.20331312E+01
  20   20   8      Ti   22  --   1.14420724E+02  2.13331233E+01  8.54285876E-01  1.20306003E+01
  21   21   9      Ti   22  --   1.17245865E+02  2.12842576E+01  4.50645949E-03  1.19998998E+01
  22   22   17     Ti   22  --   1.17342035E+02  2.11419896E+01  2.30088917E-03  1.19994079E+01
  23   23   18     Ti   22  --   1.14387232E+02  2.21199814E+01  9.49249116E-01  1.20322564E+01
  24   24   12     Ti   22  --   1.31442361E+02  2.14721394E+01  4.59593498E-01  1.20269438E+01
  25   25   19     Zn   30  --   9.11213873E+01  3.60690304E+01 -1.85457901E+00  1.19374590E+01
  26   26   20     Zn   30  --   9.17015204E+01  2.97346627E+01 -1.70238514E+00  1.19360320E+01
  27   27   21     Zn   30  --   9.12971337E+01  4.13829431E+01 -1.95582973E+00  1.19372414E+01
  28   28   22     Zn   30  --   1.26738083E+02  3.01585802E+01 -1.77264049E+00  1.19972369E+01
  29   29   19     Zn   30  --   9.11213873E+01  3.60690304E+01 -1.85457901E+00  1.19374590E+01
  30   30   23     Zn   30  --   9.16981870E+01  2.96703677E+01 -1.70136917E+00  1.19362817E+01
  31   31   21     Zn   30  --   9.12971337E+01  4.13829431E+01 -1.95582973E+00  1.19372414E+01
  32   32   24     Zn   30  --   1.26671404E+02  3.02442260E+01 -1.77431257E+00  1.19969866E+01
  33   33   25     Ba   56  --   3.63444579E+02  5.47582592E+01  9.26598325E-01  9.94047827E+00
  34   34   26     Ba   56  --   3.63403164E+02  5.68986771E+01  9.26582681E-01  9.94044423E+00
------------------------------------------------------------------------------------------------
  Sum                            4.36675849E+03  9.04355885E+02  2.85603763E-10  4.04000005E+02
```

critic2 took 26.2 s, reading the grids included, with 16 threads (AMD EPYC).

| Element | Valence | Mean N | Hirshfeld charge (e) | Bader charge (e) |
| --- | --- | --- | --- | --- |
| Ba | 10 | 9.940 | +0.060 | +0.871 |
| Ti | 12 | 12.021 | -0.021 | +0.439 |
| Zn | 12 | 11.952 | +0.048 | -1.197 |

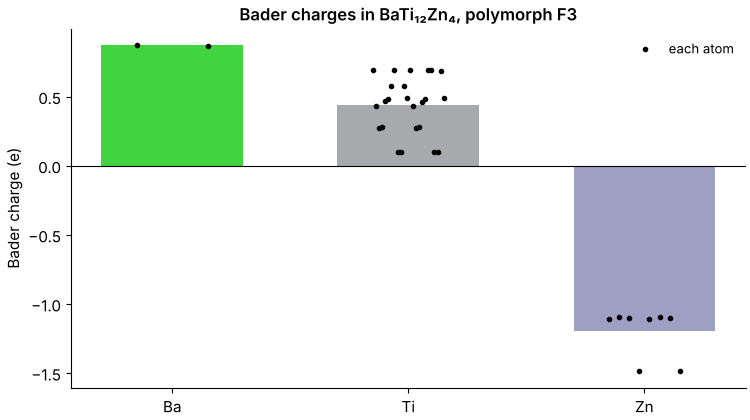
Ordering F3-1 (Cm). The Bader charge of each atom (dots) and each element's mean (bars).

Neighbours are pairs with no third atom in the sphere that they span, and within 1.2 times either atom's nearest distance, with each distance scaled by the two covalent radii. A contact with under a fifth of the density of the densest one between the same elements is left out, as is one whose line dips twice. Along each pair's straight line the density of all electrons was interpolated, and its least value found. That lies close to the bond critical point of an unbent bond. It is low where closed shells touch, and higher where electrons are shared. Its place divides the distance into two radii.

| Pair | Distance (Å) | In the cell | Least density (e/Å³) | First radius (Å) | Second radius (Å) |
| --- | --- | --- | --- | --- | --- |
| Ti12–Zn6 | 2.723 | 2 | 0.215 | 1.31 | 1.42 |
| Ti6–Zn4 | 2.724 | 2 | 0.214 | 1.31 | 1.42 |
| Ti12–Zn6 | 2.724 | 2 | 0.214 | 1.31 | 1.42 |
| Ti6–Zn4 | 2.726 | 2 | 0.213 | 1.31 | 1.42 |
| Ti5–Zn3 | 2.731 | 2 | 0.209 | 1.28 | 1.45 |
| Ti15–Zn3 | 2.731 | 2 | 0.209 | 1.28 | 1.45 |
| Ti5–Zn3 | 2.735 | 2 | 0.208 | 1.29 | 1.45 |
| Ti15–Zn3 | 2.735 | 2 | 0.208 | 1.29 | 1.45 |
| Ti1–Zn1 | 2.736 | 2 | 0.209 | 1.29 | 1.45 |
| Ti1–Zn1 | 2.737 | 2 | 0.209 | 1.29 | 1.45 |
| Ti7–Zn1 | 2.737 | 2 | 0.208 | 1.29 | 1.45 |
| Ti13–Zn1 | 2.737 | 2 | 0.209 | 1.29 | 1.45 |
| Ti16–Zn1 | 2.737 | 4 | 0.209 | 1.29 | 1.45 |
| Ti2–Zn5 | 2.738 | 2 | 0.207 | 1.29 | 1.45 |
| Ti2–Zn2 | 2.738 | 2 | 0.207 | 1.29 | 1.45 |
| Ti7–Zn1 | 2.738 | 2 | 0.208 | 1.29 | 1.45 |
| Ti13–Zn1 | 2.738 | 2 | 0.208 | 1.29 | 1.45 |
| Ti2–Zn5 | 2.739 | 2 | 0.207 | 1.29 | 1.45 |
| Ti2–Zn2 | 2.739 | 2 | 0.207 | 1.29 | 1.45 |
| Ti11–Zn3 | 2.741 | 2 | 0.206 | 1.29 | 1.45 |
| Ti18–Zn3 | 2.741 | 2 | 0.208 | 1.29 | 1.45 |
| Ti11–Zn3 | 2.745 | 2 | 0.206 | 1.29 | 1.45 |
| Ti18–Zn3 | 2.745 | 2 | 0.207 | 1.29 | 1.45 |
| Ti8–Zn2 | 2.748 | 2 | 0.205 | 1.29 | 1.46 |
| Ti8–Zn5 | 2.748 | 4 | 0.205 | 1.29 | 1.46 |
| Ti8–Zn2 | 2.749 | 2 | 0.205 | 1.29 | 1.46 |
| Ti11–Ti6 | 2.795 | 2 | 0.218 | 1.40 | 1.40 |
| Ti18–Ti6 | 2.795 | 2 | 0.221 | 1.37 | 1.43 |
| Ti12–Ti7 | 2.797 | 2 | 0.217 | 1.40 | 1.40 |
| Ti18–Ti6 | 2.797 | 2 | 0.220 | 1.37 | 1.43 |
| Ti11–Ti6 | 2.798 | 2 | 0.217 | 1.40 | 1.40 |
| Ti12–Ti7 | 2.798 | 2 | 0.217 | 1.40 | 1.40 |
| Ti12–Ti16 | 2.798 | 4 | 0.219 | 1.43 | 1.37 |
| Ti13–Ti8 | 2.800 | 2 | 0.216 | 1.40 | 1.40 |
| Ti13–Ti8 | 2.801 | 2 | 0.216 | 1.40 | 1.40 |
| Ti1–Ti8 | 2.802 | 4 | 0.216 | 1.40 | 1.40 |
| Ti15–Ti4 | 2.839 | 2 | 0.202 | 1.42 | 1.42 |
| Ti4–Ti5 | 2.840 | 2 | 0.202 | 1.42 | 1.42 |
| Ti4–Ti5 | 2.843 | 2 | 0.201 | 1.42 | 1.42 |
| Ti15–Ti4 | 2.843 | 2 | 0.201 | 1.42 | 1.42 |
| Ti2–Ti3 | 2.845 | 2 | 0.200 | 1.42 | 1.42 |
| Ti2–Ti3 | 2.846 | 2 | 0.200 | 1.42 | 1.42 |
| Ti14–Ti2 | 2.846 | 4 | 0.200 | 1.42 | 1.42 |
| Ti17–Ti9 | 2.870 | 2 | 0.192 | 1.44 | 1.44 |
| Ti17–Ti9 | 2.872 | 2 | 0.191 | 1.44 | 1.44 |
| Ti10–Ti9 | 2.874 | 2 | 0.192 | 1.44 | 1.44 |
| Ti10–Ti9 | 2.875 | 2 | 0.191 | 1.44 | 1.44 |
| Ti3–Ti9 | 2.892 | 2 | 0.187 | 1.45 | 1.45 |
| Ti14–Ti9 | 2.892 | 2 | 0.187 | 1.45 | 1.45 |
| Ti10–Ti4 | 2.893 | 2 | 0.187 | 1.45 | 1.45 |
| Ti14–Ti9 | 2.893 | 2 | 0.187 | 1.45 | 1.45 |
| Ti3–Ti9 | 2.894 | 2 | 0.187 | 1.45 | 1.45 |
| Ti10–Ti4 | 2.896 | 2 | 0.186 | 1.45 | 1.45 |
| Ti17–Ti4 | 2.897 | 2 | 0.186 | 1.45 | 1.45 |
| Ti17–Ti4 | 2.899 | 2 | 0.186 | 1.45 | 1.45 |
| Ti4–Ti4 | 2.958 | 1 | 0.192 | 1.48 | 1.48 |
| Ti6–Ti6 | 2.959 | 1 | 0.183 | 1.48 | 1.48 |
| Ti9–Ti9 | 2.960 | 1 | 0.195 | 1.48 | 1.48 |
| Ti2–Ti2 | 2.962 | 1 | 0.198 | 1.48 | 1.48 |
| Ti12–Ti12 | 2.962 | 1 | 0.183 | 1.48 | 1.48 |
| Ti1–Ti13 | 2.963 | 1 | 0.194 | 1.48 | 1.48 |
| Ti8–Ti8 | 2.963 | 1 | 0.193 | 1.48 | 1.48 |
| Ti10–Ti17 | 2.963 | 1 | 0.193 | 1.48 | 1.48 |
| Ti11–Ti18 | 2.963 | 1 | 0.195 | 1.48 | 1.48 |
| Ti14–Ti3 | 2.963 | 1 | 0.191 | 1.48 | 1.48 |
| Ti16–Ti7 | 2.963 | 1 | 0.196 | 1.48 | 1.48 |
| Ti1–Ti13 | 2.964 | 3 | 0.194 | 1.48 | 1.48 |
| Ti2–Ti2 | 2.964 | 2 | 0.198 | 1.48 | 1.48 |
| Ti4–Ti4 | 2.964 | 2 | 0.191 | 1.48 | 1.48 |
| Ti6–Ti6 | 2.964 | 2 | 0.182 | 1.48 | 1.48 |
| Ti8–Ti8 | 2.964 | 2 | 0.193 | 1.48 | 1.48 |
| Ti9–Ti9 | 2.964 | 2 | 0.194 | 1.48 | 1.48 |
| Ti10–Ti17 | 2.964 | 3 | 0.194 | 1.48 | 1.48 |
| Ti11–Ti18 | 2.964 | 3 | 0.195 | 1.48 | 1.48 |
| Ti12–Ti12 | 2.964 | 2 | 0.182 | 1.48 | 1.48 |
| Ti14–Ti3 | 2.964 | 3 | 0.191 | 1.48 | 1.48 |
| Ti15–Ti5 | 2.964 | 4 | 0.198 | 1.48 | 1.48 |
| Ti16–Ti7 | 2.964 | 3 | 0.196 | 1.48 | 1.48 |
| Ti2–Ti2 | 2.965 | 1 | 0.197 | 1.48 | 1.48 |
| Ti8–Ti8 | 2.965 | 1 | 0.193 | 1.48 | 1.48 |
| Ti12–Ti12 | 2.965 | 1 | 0.182 | 1.48 | 1.48 |
| Ti9–Ti9 | 2.967 | 1 | 0.194 | 1.48 | 1.48 |
| Ti6–Ti6 | 2.969 | 1 | 0.182 | 1.48 | 1.48 |
| Ti4–Ti4 | 2.970 | 1 | 0.190 | 1.49 | 1.49 |
| Ba1–Zn4 | 3.403 | 1 | 0.106 | 1.74 | 1.67 |
| Ba2–Zn6 | 3.403 | 1 | 0.106 | 1.74 | 1.67 |
| Ba1–Zn4 | 3.404 | 2 | 0.106 | 1.74 | 1.67 |
| Ba2–Zn6 | 3.404 | 2 | 0.106 | 1.74 | 1.67 |
| Ba1–Zn4 | 3.405 | 1 | 0.105 | 1.74 | 1.67 |
| Ba2–Zn6 | 3.405 | 1 | 0.105 | 1.74 | 1.67 |
| Ba1–Ti6 | 4.006 | 2 | 0.071 | 1.88 | 2.12 |
| Ba2–Ti12 | 4.006 | 2 | 0.071 | 1.88 | 2.12 |
| Ba2–Ti12 | 4.007 | 2 | 0.071 | 1.88 | 2.12 |
| Ba1–Ti6 | 4.009 | 2 | 0.071 | 1.88 | 2.12 |
| Ba1–Ba2 | 4.052 | 1 | 0.030 | 2.03 | 2.03 |
| Ba1–Ba1 | 4.191 | 2 | 0.030 | 2.10 | 2.10 |
| Ba2–Ba2 | 4.191 | 2 | 0.030 | 2.10 | 2.10 |

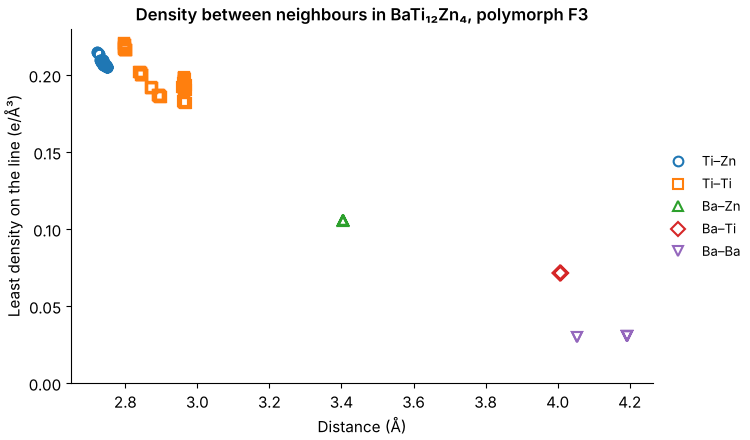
Ordering F3-1 (Cm). The least electron density on the straight line between each pair of neighbours, against their distance.

This is the density in e/Å³ along the densest contact of each pair of elements, against the share of the way from the first atom to the second.

| Share | Ti–Zn, 2.72 Å | Ti–Ti, 2.80 Å | Ba–Zn, 3.40 Å | Ba–Ti, 4.01 Å | Ba–Ba, 4.19 Å |
| --- | --- | --- | --- | --- | --- |
| 0.15 | 9.04 | 8.56 | 9.47 | 4.42 | 3.67 |
| 0.20 | 4.9 | 4.43 | 2.74 | 1.67 | 1.48 |
| 0.25 | 2.17 | 1.9 | 1.41 | 0.8 | 0.677 |
| 0.30 | 0.927 | 0.818 | 0.757 | 0.354 | 0.281 |
| 0.35 | 0.439 | 0.414 | 0.387 | 0.162 | 0.116 |
| 0.40 | 0.269 | 0.278 | 0.205 | 0.092 | 0.0551 |
| 0.45 | 0.219 | 0.233 | 0.129 | 0.0729 | 0.0351 |
| 0.50 | 0.218 | 0.221 | 0.106 | 0.0726 | 0.0304 |
| 0.55 | 0.245 | 0.228 | 0.114 | 0.0793 | 0.0351 |
| 0.60 | 0.308 | 0.269 | 0.142 | 0.0889 | 0.0551 |
| 0.65 | 0.443 | 0.4 | 0.196 | 0.105 | 0.116 |
| 0.70 | 0.775 | 0.796 | 0.313 | 0.146 | 0.281 |
| 0.75 | 1.78 | 1.87 | 0.621 | 0.3 | 0.677 |
| 0.80 | 5.25 | 4.38 | 1.76 | 0.966 | 1.48 |
| 0.85 | 17.5 | 8.5 | 7.07 | 3.46 | 3.67 |

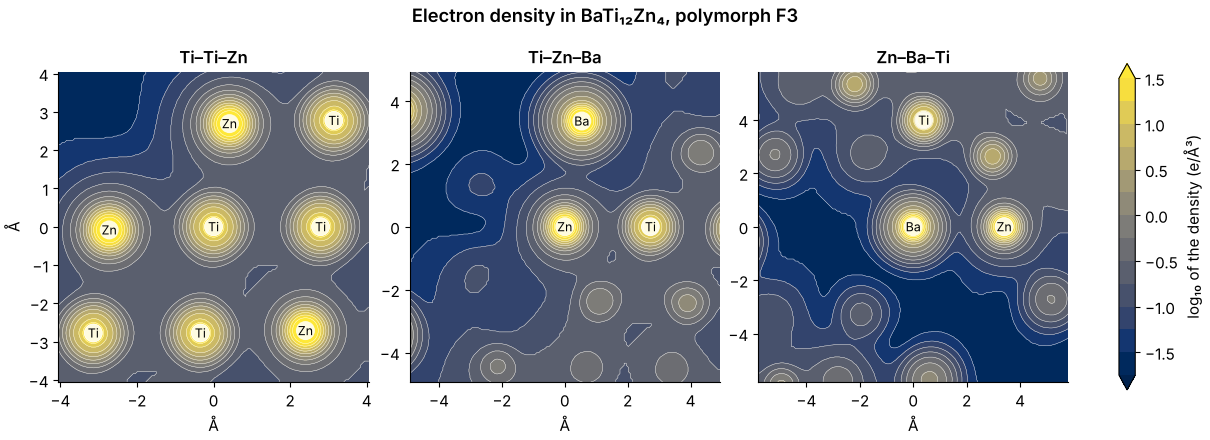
Ordering F3-1 (Cm). The density of all electrons in planes through Ti–Ti–Zn, Ti–Zn–Ba and Zn–Ba–Ti, with contours a quarter of a decade apart. Atoms within 0.35 Å of a plane are labelled.

The electron localisation function, ELF, is near 1 where electrons pair, 0.5 in a uniform gas, and near 0 between closed shells. It was found from the smooth valence orbitals on a grid of 28×28×224 points, so it is only qualitative near a nucleus, and means nothing inside the cores. These are its values along the same lines.

| Share | Ti–Zn | Ti–Ti | Ba–Zn | Ba–Ti | Ba–Ba |
| --- | --- | --- | --- | --- | --- |
| 0.25 | 0.72 | 0.65 | 0.90 | 0.85 | 0.83 |
| 0.30 | 0.45 | 0.34 | 0.84 | 0.61 | 0.60 |
| 0.35 | 0.19 | 0.15 | 0.64 | 0.22 | 0.21 |
| 0.40 | 0.11 | 0.13 | 0.30 | 0.08 | 0.05 |
| 0.45 | 0.15 | 0.18 | 0.13 | 0.10 | 0.02 |
| 0.50 | 0.27 | 0.22 | 0.13 | 0.20 | 0.02 |
| 0.55 | 0.34 | 0.17 | 0.24 | 0.28 | 0.02 |
| 0.60 | 0.29 | 0.12 | 0.36 | 0.26 | 0.05 |
| 0.65 | 0.25 | 0.14 | 0.31 | 0.14 | 0.21 |
| 0.70 | 0.24 | 0.32 | 0.23 | 0.07 | 0.60 |
| 0.75 | 0.18 | 0.64 | 0.23 | 0.13 | 0.83 |

| Pair | Mean ELF where the density is least |
| --- | --- |
| Ti–Zn | 0.19 |
| Ti–Ti | 0.26 |
| Ba–Zn | 0.14 |
| Ba–Ti | 0.13 |
| Ba–Ba | 0.02 |

Its maxima above 0.6 that lie over 0.45 Å from every nucleus mark bonding pairs, lone pairs, or the closed outer shell of an anion or a cation. One this close to a heavy atom can lie inside its core. In a void with almost no density the function is unreliable. This is the highest beside each site.

| Nearest site | ELF | Fractional position | Distance (Å) | Next nearest | Its distance (Å) |
| --- | --- | --- | --- | --- | --- |
| Ba1 | 0.90 | 0.571 0.571 0.906 | 0.82 | Zn4 | 3.10 |
| Ba2 | 0.90 | 0.536 0.500 0.821 | 0.82 | Zn6 | 3.17 |
| Ti13 | 0.83 | 0.714 0.714 0.576 | 0.49 | Zn1 | 2.38 |
| Ti1 | 0.83 | 0.214 0.214 0.576 | 0.48 | Zn1 | 2.38 |
| Ti5 | 0.83 | 0.500 0.500 0.152 | 0.49 | Zn3 | 2.39 |
| Ti15 | 0.83 | 0.000 0.000 0.152 | 0.49 | Zn3 | 2.39 |
| Ti8 | 0.83 | 0.679 0.179 0.513 | 0.50 | Zn5 | 2.39 |
| Ti18 | 0.83 | 0.107 0.107 0.067 | 0.48 | Zn3 | 2.39 |
| Ti12 | 0.83 | 0.429 0.929 0.723 | 0.50 | Zn6 | 2.34 |
| Ti16 | 0.83 | 0.750 0.750 0.661 | 0.49 | Zn1 | 2.40 |
| Ti2 | 0.83 | 0.286 0.786 0.429 | 0.48 | Zn2 | 2.39 |
| Ti6 | 0.83 | 0.571 0.929 0.004 | 0.49 | Zn4 | 2.37 |
| Ti7 | 0.83 | 0.250 0.250 0.661 | 0.49 | Zn1 | 2.40 |
| Ti11 | 0.83 | 0.607 0.607 0.067 | 0.48 | Zn3 | 2.40 |
| Ti4 | 0.83 | 0.036 0.536 0.201 | 0.49 | Ti15 | 2.45 |
| Ti3 | 0.83 | 0.750 0.750 0.379 | 0.49 | Ti2 | 2.45 |
| Ti14 | 0.83 | 0.250 0.250 0.379 | 0.49 | Ti2 | 2.45 |
| Ti9 | 0.83 | 0.714 0.214 0.308 | 0.48 | Ti17 | 2.48 |
| Ti17 | 0.83 | 0.071 0.071 0.272 | 0.51 | Ti9 | 2.46 |
| Ti10 | 0.83 | 0.571 0.571 0.272 | 0.51 | Ti9 | 2.46 |
| Zn6 | 0.68 | 0.857 0.857 0.714 | 1.78 | Ti16 | 1.81 |
| Zn4 | 0.67 | 0.000 0.000 0.009 | 1.67 | Ti18 | 1.93 |
| Zn2 | 0.67 | 0.250 0.250 0.518 | 1.73 | Ti1 | 1.91 |
| Zn5 | 0.67 | 0.750 0.750 0.518 | 1.73 | Ti13 | 1.90 |
| Zn3 | 0.66 | 0.571 0.071 0.156 | 1.73 | Ti4 | 1.94 |
| Zn1 | 0.66 | 0.286 0.786 0.571 | 1.69 | Ti8 | 1.93 |

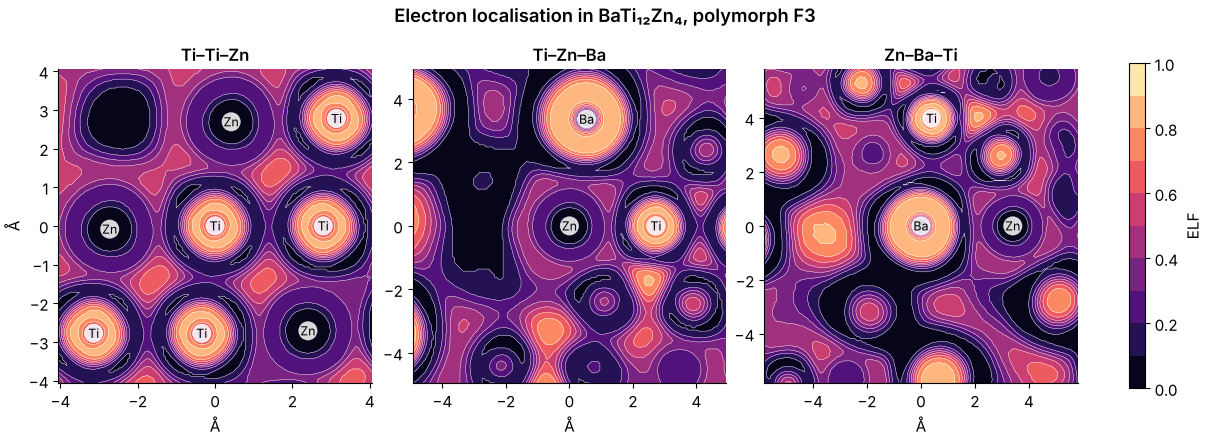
Ordering F3-1 (Cm). The electron localisation function of the valence electrons in planes through Ti–Ti–Zn, Ti–Zn–Ba and Zn–Ba–Ti. Atoms within 0.35 Å of a plane are labelled, and values inside their cores mean nothing. Any specks or ragged edges where the density is low are numerical noise.

VASP averages an electron's electrostatic energy in the smooth density over a small sphere round each nucleus. Between atoms of one element, a lower energy tends to bind the core electrons more tightly. It isn't a core level, which also feels exchange and correlation, and the true shape of the atom's own shells inside its sphere. So calculated core levels can split by more or less. These are VASP's values in eV, with the atoms in order of atomic number.

```
 average (electrostatic) potential at core
       1-102.2156       2-102.1068       3-101.9050       4-101.8997       5-102.1063
       6-102.2854       7-102.2070       8-102.2226       9-101.8806      10-101.8780
      11-102.2103      12-102.2888      13-102.2132      14-102.1068      15-101.9052
      16-101.8997      17-102.1045      18-102.2854      19-102.2297      20-102.2226
      21-101.8806      22-101.8779      23-102.2340      24-102.2888      25 -67.1005
      26 -67.0624      27 -67.0750      28 -67.1307      29 -67.1005      30 -67.0623
      31 -67.0750      32 -67.1355      33 -86.7603      34 -86.7631
```

| Site | Energy at the core (eV) | Below the element's mean (eV) | Madelung potential of the Bader charges (V) |
| --- | --- | --- | --- |
| Ba1 | -86.760 | 0.00 | -7.40 |
| Ba2 | -86.763 | 0.00 | -6.93 |
| Ti1 | -102.216 | +0.11 | -7.21 |
| Ti2 | -102.107 | 0.00 | -3.63 |
| Ti3 | -101.905 | -0.20 | +7.28 |
| Ti4 | -101.900 | -0.20 | +6.68 |
| Ti5 | -102.106 | 0.00 | -5.14 |
| Ti6 | -102.285 | +0.18 | -5.79 |
| Ti7 | -102.207 | +0.10 | -7.22 |
| Ti8 | -102.223 | +0.12 | -6.99 |
| Ti9 | -101.881 | -0.22 | +11.29 |
| Ti10 | -101.878 | -0.22 | +11.15 |
| Ti11 | -102.210 | +0.11 | -8.77 |
| Ti12 | -102.289 | +0.19 | -4.64 |
| Ti13 | -102.213 | +0.11 | -7.15 |
| Ti14 | -101.905 | -0.20 | +7.26 |
| Ti15 | -102.105 | 0.00 | -5.05 |
| Ti16 | -102.230 | +0.13 | -8.32 |
| Ti17 | -101.878 | -0.22 | +11.14 |
| Ti18 | -102.234 | +0.13 | -9.83 |
| Zn1 | -67.100 | +0.01 | +3.81 |
| Zn2 | -67.062 | -0.03 | +3.98 |
| Zn3 | -67.075 | -0.02 | +1.91 |
| Zn4 | -67.131 | +0.04 | +8.23 |
| Zn5 | -67.062 | -0.03 | +3.99 |
| Zn6 | -67.135 | +0.04 | +9.03 |

The Madelung potentials are Ewald sums over point charges at the other nuclei. A higher one binds electrons more tightly, but it leaves out the atom's own charge and the shapes of its neighbours, so it need not follow small shifts. Their energy, E = ½ Σ qV, is -1.56 eV per atom with the Bader charges.

### Ordering F3-211 (Cm)

The cell has 34 atoms, and these vectors in Å, which fix the axes x, y and z and all fractional coordinates: a₁ = (0.0000, 4.0210, 0.0000); a₂ = (-0.2054, 0.0000, 4.0468); a₃ = (39.1126, -2.0105, -0.0105). The density is that of r²SCAN+rVV10 in VASP at 600 eV, on an 8×8×1 mesh of k-points, and is tabulated on a grid of 72×72×720 points.

```
       N       E                     dE             d eps       ncg     rms          rms(c)
DAV:   1    -0.562170626503E+03   -0.56217E+03   -0.76973E+01 25968   0.708E+01    0.425E+01
DAV:   2    -0.878441873626E+03   -0.31627E+03   -0.12020E+03 27952   0.173E+02    0.680E+01
DAV:   3    -0.518846670941E+03    0.35960E+03   -0.42241E+02 29640   0.144E+02    0.440E+01
DAV:   4    -0.472683471877E+03    0.46163E+02   -0.12706E+02 30256   0.520E+01    0.180E+01
DAV:   5    -0.477186736936E+03   -0.45033E+01   -0.77200E+01 29528   0.430E+01    0.131E+01
DAV:   6    -0.478265093693E+03   -0.10784E+01   -0.49925E+01 29744   0.316E+01    0.896E+00
DAV:   7    -0.479099274561E+03   -0.83418E+00   -0.24325E+01 29904   0.175E+01    0.579E+00
DAV:   8    -0.480426100540E+03   -0.13268E+01   -0.13911E+01 29048   0.139E+01    0.577E+00
DAV:   9    -0.480841874153E+03   -0.41577E+00   -0.68673E+00 28960   0.682E+00    0.494E+00
DAV:  10    -0.481205335603E+03   -0.36346E+00   -0.43574E+00 28744   0.467E+00    0.437E+00
DAV:  11    -0.481470411360E+03   -0.26508E+00   -0.32155E+00 28728   0.417E+00    0.366E+00
DAV:  12    -0.481633877563E+03   -0.16347E+00   -0.23376E+00 28568   0.495E+00    0.330E+00
DAV:  13    -0.481788741404E+03   -0.15486E+00   -0.17640E+00 28192   0.430E+00    0.288E+00
DAV:  14    -0.481755869962E+03    0.32871E-01   -0.14045E+00 28360   0.385E+00    0.168E+00
DAV:  15    -0.481806045373E+03   -0.50175E-01   -0.10322E+00 29984   0.274E+00    0.112E+00
DAV:  16    -0.481855861534E+03   -0.49816E-01   -0.77659E-01 28712   0.239E+00    0.606E-01
DAV:  17    -0.481907956693E+03   -0.52095E-01   -0.56351E-01 29008   0.153E+00    0.457E-01
DAV:  18    -0.481948066337E+03   -0.40110E-01   -0.41992E-01 28576   0.166E+00    0.318E-01
DAV:  19    -0.481978204452E+03   -0.30138E-01   -0.29455E-01 29080   0.116E+00    0.270E-01
DAV:  20    -0.481997802363E+03   -0.19598E-01   -0.21002E-01 28776   0.843E-01    0.178E-01
DAV:  21    -0.482011897706E+03   -0.14095E-01   -0.14305E-01 28256   0.591E-01    0.109E-01
DAV:  22    -0.482021972513E+03   -0.10075E-01   -0.99364E-02 26784   0.459E-01    0.957E-02
DAV:  23    -0.482028858559E+03   -0.68860E-02   -0.69207E-02 25832   0.363E-01    0.662E-02
DAV:  24    -0.482033613216E+03   -0.47547E-02   -0.47681E-02 24040   0.271E-01    0.394E-02
DAV:  25    -0.482036989609E+03   -0.33764E-02   -0.33320E-02 20736   0.241E-01    0.521E-02
DAV:  26    -0.482039275946E+03   -0.22863E-02   -0.22882E-02 20704   0.184E-01    0.261E-02
DAV:  27    -0.482040883506E+03   -0.16076E-02   -0.15922E-02 16416   0.136E-01    0.155E-02
DAV:  28    -0.482041986986E+03   -0.11035E-02   -0.10947E-02 16416   0.118E-01    0.126E-02
DAV:  29    -0.482042743691E+03   -0.75671E-03   -0.74437E-03 15096   0.961E-02    0.156E-02
DAV:  30    -0.482043252109E+03   -0.50842E-03   -0.51150E-03 14576   0.769E-02    0.432E-03
DAV:  31    -0.482043602578E+03   -0.35047E-03   -0.34695E-03 14552   0.621E-02    0.333E-03
DAV:  32    -0.482043842864E+03   -0.24029E-03   -0.23748E-03 13888   0.519E-02    0.231E-03
DAV:  33    -0.482044007220E+03   -0.16436E-03   -0.16298E-03 13688   0.420E-02    0.293E-03
DAV:  34    -0.482044119094E+03   -0.11187E-03   -0.11176E-03 13496   0.364E-02    0.188E-03
DAV:  35    -0.482044195954E+03   -0.76860E-04   -0.76402E-04 13288   0.294E-02    0.836E-04
DAV:  36    -0.482044248003E+03   -0.52049E-04   -0.51828E-04 13144   0.275E-02    0.114E-03
DAV:  37    -0.482044283151E+03   -0.35148E-04   -0.34923E-04 12976   0.211E-02    0.806E-04
DAV:  38    -0.482044307052E+03   -0.23901E-04   -0.23694E-04 12824   0.206E-02    0.646E-04
DAV:  39    -0.482044322756E+03   -0.15704E-04   -0.15717E-04 12664   0.161E-02    0.620E-04
DAV:  40    -0.482044333356E+03   -0.10600E-04   -0.10617E-04 12560   0.150E-02    0.581E-04
DAV:  41    -0.482044340371E+03   -0.70147E-05   -0.70358E-05 12512   0.128E-02
   1 F= -.48204434E+03 E0= -.48195532E+03  d E =-.178037E+00
```

This is critic2's table, with the atoms in order of atomic number. Volumes are in bohr³, each of 0.14818 Å³. The last column has the valence electrons in each basin, and the columns cp, ncp and mult, which label the sites, aren't used. Nor are Pop and Lap, the sums of the whole density and its Laplacian, which the cusps spoil.

```
* Integrated atomic properties
# Integrable properties 1 to 4
# Id   cp   ncp   Name  Z   mult     Volume            Pop             Lap          electrons
  1    1    1      Ti   22  --   9.85586445E+01  2.08387764E+01  1.79098059E-01  1.15339979E+01
  2    2    2      Ti   22  --   1.03208073E+02  2.30429104E+01  3.44773956E-01  1.16701583E+01
  3    3    3      Ti   22  --   1.04548716E+02  2.11967690E+01 -6.82659841E-02  1.17308146E+01
  4    4    4      Ti   22  --   1.01668065E+02  2.10751381E+01  2.50936939E-01  1.16266067E+01
  5    5    5      Ti   22  --   1.01566055E+02  2.24910361E+01 -9.98718058E-02  1.16327917E+01
  6    6    6      Ti   22  --   1.11911676E+02  2.10022347E+01 -3.74123772E-01  1.16441336E+01
  7    7    7      Ti   22  --   9.47873179E+01  2.13006535E+01 -5.92312701E-02  1.13720779E+01
  8    8    8      Ti   22  --   9.68027065E+01  2.09988542E+01  2.75273469E-02  1.14899267E+01
  9    9    9      Ti   22  --   1.04537082E+02  2.12025168E+01  1.46147497E-01  1.16958393E+01
  10   10   10     Ti   22  --   1.01297034E+02  2.12945636E+01 -3.12431831E-01  1.16191723E+01
  11   11   11     Ti   22  --   1.03967299E+02  2.60052206E+01  1.81891027E-01  1.14052915E+01
  12   12   12     Ti   22  --   9.89278282E+01  2.09732337E+01  2.99528999E-01  1.15492784E+01
  13   13   13     Ti   22  --   1.04470155E+02  2.33107248E+01  1.66678078E-01  1.17081616E+01
  14   14   14     Ti   22  --   1.02562555E+02  2.11646392E+01  4.96593129E-02  1.16723634E+01
  15   15   15     Ti   22  --   9.97981019E+01  2.14231898E+01  3.70817277E-01  1.15756103E+01
  16   16   16     Ti   22  --   9.88934236E+01  2.27160066E+01 -1.88473595E-01  1.15551893E+01
  17   17   17     Ti   22  --   1.11282088E+02  2.13155612E+01 -1.78059708E-01  1.16585545E+01
  18   18   18     Ti   22  --   9.42581609E+01  2.26729914E+01  8.48124238E-02  1.13679352E+01
  19   19   19     Ti   22  --   1.07459464E+02  2.14056836E+01 -1.49936585E-01  1.17390348E+01
  20   20   20     Ti   22  --   9.46574611E+01  2.07387230E+01 -3.33510315E-03  1.14318217E+01
  21   21   21     Ti   22  --   1.09689026E+02  2.11651100E+01  8.93141786E-02  1.18579834E+01
  22   22   22     Ti   22  --   1.05724722E+02  2.34974907E+01 -1.22268305E-01  1.17097978E+01
  23   23   23     Ti   22  --   1.06800718E+02  2.09741865E+01 -1.33897978E-01  1.17295950E+01
  24   24   24     Ti   22  --   9.68517020E+01  2.19286662E+01 -2.51226915E-03  1.15265622E+01
  25   25   25     Zn   30  --   1.44619644E+02  3.04036015E+01  2.18310448E-01  1.34939943E+01
  26   26   26     Zn   30  --   1.27065458E+02  3.25535556E+01 -5.74434004E-01  1.30305392E+01
  27   27   27     Zn   30  --   1.45787427E+02  3.51765553E+01  1.31675797E-01  1.35619681E+01
  28   28   28     Zn   30  --   1.45379290E+02  3.04667010E+01  5.23647050E-02  1.35502620E+01
  29   29   29     Zn   30  --   2.36687929E+02  3.04526413E+01  2.85844623E-01  1.34881146E+01
  30   30   30     Zn   30  --   1.26902287E+02  3.41851240E+01 -4.55801495E-01  1.30256695E+01
  31   31   31     Zn   30  --   1.90286229E+02  2.97458955E+01 -7.42164363E-01  1.30436561E+01
  32   32   32     Zn   30  --   1.39528360E+02  3.08181730E+01  1.31985784E-01  1.30054444E+01
  33   33   33     Ba   56  --   2.87665902E+02  5.49815899E+01 -1.78372609E-05  9.20759435E+00
  34   34   34     Ba   56  --   2.67009713E+02  5.75485390E+01  4.38946672E-01  9.10608760E+00
  35    --   --    ??   --  --   2.39846071E+00  8.15482812E-02 -1.74665971E-02  8.15495679E-02
  36    --   --    ??   --  --   2.41773314E+00  8.19696113E-02  1.81562735E-02  8.19709107E-02
  37    --   --    ??   --  --   2.35965953E+00  8.02365220E-02 -2.82020010E-03  8.02378457E-02
  38    --   --    ??   --  --   2.38713929E+00  8.09288952E-02 -1.99096271E-03  8.09302360E-02
  39    --   --    ??   --  --   2.63455223E+00  8.74872500E-02  1.85362004E-02  8.74871755E-02
  40    --   --    ??   --  --   2.64685155E+00  8.78404146E-02  6.58464289E-03  8.78403394E-02
  41    --   --    ??   --  --   2.63793440E+00  8.76373951E-02 -1.76673754E-02  8.76373322E-02
  42    --   --    ??   --  --   2.65237024E+00  8.80508941E-02  4.55110826E-02  8.80508307E-02
  43    --   --    ??   --  --   2.28922541E+00  7.38233251E-02 -4.92138251E-03  7.38231272E-02
  44    --   --    ??   --  --   2.28793561E+00  7.37633566E-02 -2.04587092E-02  7.37631618E-02
  45    --   --    ??   --  --   2.27982770E+00  7.36009879E-02 -5.99039480E-03  7.36007924E-02
  46    --   --    ??   --  --   2.28088510E+00  7.36125732E-02 -2.49666421E-03  7.36123799E-02
  47    --   --    ??   --  --   4.34386007E-01  1.34681441E-02 -4.63130169E-04  1.34681195E-02
------------------------------------------------------------------------------------------------
  Sum                            4.29486727E+03  8.91051224E+02 -5.66837560E-12  4.04000000E+02
```

critic2 took 13.3 s, reading the grids included, with 16 threads (AMD EPYC).

The basins hold 404.000 of the cell's 404 valence electrons, and fill 636.43 of its 636.43 Å³. An atom's charge is the valence count that the calculation gives it, less the electrons N in its basin. Its radius is that of a sphere of the basin's volume.

| Site | Atoms | Fractional position | Valence | N | Charge (e) | Volume (Å³) | Radius (Å) |
| --- | --- | --- | --- | --- | --- | --- | --- |
| Ba1 | 1 | 0.457 0.462 0.914 | 10 | 9.208 | +0.792 | 42.63 | 2.17 |
| Ba2 | 1 | 0.404 0.402 0.808 | 10 | 9.106 | +0.894 | 39.57 | 2.11 |
| Ti1 | 1 | 0.284 0.284 0.568 | 12 | 11.534 | +0.466 | 14.60 | 1.52 |
| Ti2 | 1 | 0.710 0.211 0.420 | 12 | 11.670 | +0.330 | 15.29 | 1.54 |
| Ti3 | 1 | 0.684 0.685 0.367 | 12 | 11.731 | +0.269 | 15.49 | 1.55 |
| Ti4 | 1 | 0.106 0.608 0.212 | 12 | 11.627 | +0.373 | 15.07 | 1.53 |
| Ti5 | 1 | 0.580 0.583 0.160 | 12 | 11.633 | +0.367 | 15.05 | 1.53 |
| Ti6 | 1 | 0.003 0.507 0.006 | 12 | 11.644 | +0.356 | 16.58 | 1.58 |
| Ti7 | 1 | 0.336 0.335 0.671 | 12 | 11.372 | +0.628 | 14.05 | 1.50 |
| Ti8 | 1 | 0.758 0.259 0.517 | 12 | 11.490 | +0.510 | 14.34 | 1.51 |
| Ti9 | 1 | 0.157 0.659 0.314 | 12 | 11.696 | +0.304 | 15.49 | 1.55 |
| Ti10 | 1 | 0.528 0.532 0.056 | 12 | 11.619 | +0.381 | 15.01 | 1.53 |
| Ti11 | 1 | 0.862 0.361 0.724 | 12 | 11.405 | +0.595 | 15.41 | 1.54 |
| Ti12 | 1 | 0.784 0.784 0.568 | 12 | 11.549 | +0.451 | 14.66 | 1.52 |
| Ti13 | 1 | 0.210 0.711 0.420 | 12 | 11.708 | +0.292 | 15.48 | 1.55 |
| Ti14 | 1 | 0.184 0.185 0.367 | 12 | 11.672 | +0.328 | 15.20 | 1.54 |
| Ti15 | 1 | 0.606 0.108 0.211 | 12 | 11.576 | +0.424 | 14.79 | 1.52 |
| Ti16 | 1 | 0.080 0.083 0.160 | 12 | 11.555 | +0.445 | 14.65 | 1.52 |
| Ti17 | 1 | 0.504 0.008 0.007 | 12 | 11.659 | +0.341 | 16.49 | 1.58 |
| Ti18 | 1 | 0.836 0.835 0.672 | 12 | 11.368 | +0.632 | 13.97 | 1.49 |
| Ti19 | 1 | 0.310 0.810 0.621 | 12 | 11.739 | +0.261 | 15.92 | 1.56 |
| Ti20 | 1 | 0.259 0.759 0.517 | 12 | 11.432 | +0.568 | 14.03 | 1.50 |
| Ti21 | 1 | 0.657 0.159 0.314 | 12 | 11.858 | +0.142 | 16.25 | 1.57 |
| Ti22 | 1 | 0.554 0.058 0.108 | 12 | 11.710 | +0.290 | 15.67 | 1.55 |
| Ti23 | 1 | 0.132 0.134 0.263 | 12 | 11.730 | +0.270 | 15.83 | 1.56 |
| Ti24 | 1 | 0.029 0.032 0.057 | 12 | 11.527 | +0.473 | 14.35 | 1.51 |
| Zn1 | 1 | 0.810 0.310 0.620 | 12 | 13.494 | -1.494 | 21.43 | 1.72 |
| Zn2 | 1 | 0.234 0.235 0.468 | 12 | 13.030 | -1.030 | 18.83 | 1.65 |
| Zn3 | 1 | 0.054 0.558 0.109 | 12 | 13.562 | -1.562 | 21.60 | 1.73 |
| Zn4 | 1 | 0.631 0.633 0.263 | 12 | 13.550 | -1.550 | 21.54 | 1.73 |
| Zn5 | 1 | 0.980 0.984 0.959 | 12 | 13.488 | -1.488 | 35.07 | 2.03 |
| Zn6 | 1 | 0.734 0.735 0.468 | 12 | 13.026 | -1.026 | 18.80 | 1.65 |
| Zn7 | 1 | 0.882 0.881 0.765 | 12 | 13.044 | -1.044 | 28.20 | 1.89 |
| Zn8 | 1 | 0.361 0.860 0.722 | 12 | 13.005 | -1.005 | 20.68 | 1.70 |

The density also has 13 maxima away from the nuclei, whose 0.98 electrons a cell belong to no atom here. The largest holds 0.09.

For an error bar the charges were found again in r²SCAN with lighter settings: 500 eV, a 6×6×1 mesh, a grid of 60×60×540 points and no rVV10.

```
* Integrated atomic properties
# Integrable properties 1 to 4
# Id   cp   ncp   Name  Z   mult     Volume            Pop             Lap          electrons
  1    1    1      Ti   22  --   1.00762031E+02  2.99297799E+01 -1.11025005E+00  1.16002258E+01
  2    2    2      Ti   22  --   1.02836236E+02  2.06193662E+01 -5.81163329E-01  1.16569375E+01
  3    3    3      Ti   22  --   1.07281226E+02  2.17225010E+01  3.96495373E-01  1.18119770E+01
  4    4    4      Ti   22  --   1.04156443E+02  2.06666375E+01  2.75219066E-01  1.17024168E+01
  5    5    5      Ti   22  --   1.03844610E+02  2.34848268E+01 -7.09301232E-01  1.17022150E+01
  6    6    6      Ti   22  --   1.15202205E+02  2.08693459E+01  6.28700118E-02  1.17407160E+01
  7    7    7      Ti   22  --   9.63540642E+01  2.10162821E+01  3.72447345E-02  1.14155648E+01
  8    8    8      Ti   22  --   1.00958016E+02  2.07994876E+01  1.35959315E+00  1.16269484E+01
  9    9    9      Ti   22  --   1.05779908E+02  2.06612814E+01  3.81668708E-01  1.17342169E+01
  10   10   10     Ti   22  --   1.03748438E+02  2.09681677E+01  7.86613202E-02  1.16880920E+01
  11   11   11     Ti   22  --   1.03725544E+02  2.06759834E+01 -4.04748106E-03  1.13906628E+01
  12   12   12     Ti   22  --   1.01124607E+02  2.50243491E+01 -9.04587237E-01  1.16160274E+01
  13   13   13     Ti   22  --   1.03251906E+02  2.06031359E+01 -6.14582700E-01  1.16702979E+01
  14   14   14     Ti   22  --   1.05082545E+02  2.20577194E+01 -1.92092300E+00  1.17477665E+01
  15   15   15     Ti   22  --   1.02791165E+02  2.10563057E+01  2.76107418E-01  1.16702458E+01
  16   16   16     Ti   22  --   1.00893572E+02  2.26787736E+01 -1.19628822E-01  1.16171714E+01
  17   17   17     Ti   22  --   1.16295366E+02  2.13216920E+01 -3.89143811E-01  1.18235430E+01
  18   18   18     Ti   22  --   9.54421172E+01  2.48279223E+01  1.19373385E-01  1.14013434E+01
  19   19   19     Ti   22  --   1.05781957E+02  2.09608360E+01  2.19862434E-01  1.16911576E+01
  20   20   20     Ti   22  --   9.82161651E+01  2.04660628E+01  3.14702205E-01  1.15511092E+01
  21   21   21     Ti   22  --   1.07093469E+02  2.09079588E+01  5.58657124E-01  1.17783404E+01
  22   22   22     Ti   22  --   1.03927409E+02  2.06417187E+01  1.48711991E-01  1.16585689E+01
  23   23   23     Ti   22  --   1.05711538E+02  2.65909453E+01  3.88207306E-01  1.16968706E+01
  24   24   24     Ti   22  --   9.88984238E+01  2.23667258E+01 -2.26849105E-01  1.15890744E+01
  25   25   25     Zn   30  --   1.43282784E+02  3.01956928E+01  8.39930856E-01  1.34584590E+01
  26   26   26     Zn   30  --   1.26459050E+02  4.36906795E+01  1.20088318E+00  1.30148768E+01
  27   27   27     Zn   30  --   1.44356841E+02  3.00476168E+01  2.46615075E-01  1.35235080E+01
  28   28   28     Zn   30  --   1.44068677E+02  4.02119261E+01 -1.17179672E+00  1.35171898E+01
  29   29   29     Zn   30  --   2.39089999E+02  3.58460751E+01  8.58226452E-01  1.34830565E+01
  30   30   30     Zn   30  --   1.26168146E+02  3.88057422E+01  1.81794070E+00  1.30055348E+01
  31   31   31     Zn   30  --   1.90080770E+02  3.97997572E+01 -1.31808031E+00  1.30392847E+01
  32   32   32     Zn   30  --   1.39205158E+02  2.95377654E+01  2.78862652E-01  1.29890909E+01
  33   33   33     Ba   56  --   2.84941650E+02  5.24150754E+01  2.21141742E-01  9.19250006E+00
  34   34   34     Ba   56  --   2.64921139E+02  5.38293357E+01 -1.92446678E-01  9.09446259E+00
  35    --   --    ??   --  --   4.87131096E-01  1.66057169E-02  2.49044340E-03  1.66057718E-02
  36    --   --    ??   --  --   6.53863684E-01  2.16036979E-02 -2.59206570E-02  2.16036240E-02
  37    --   --    ??   --  --   6.52650364E-01  2.15339836E-02 -1.73329370E-02  2.15338692E-02
  38    --   --    ??   --  --   5.98759895E-01  1.97903554E-02 -6.54026541E-04  1.97902509E-02
  39    --   --    ??   --  --   4.14593880E-01  1.18187866E-02 -9.06643297E-02  1.18187700E-02
  40    --   --    ??   --  --   3.27101164E-01  9.20118529E-03 -6.86092898E-01  9.20134910E-03
------------------------------------------------------------------------------------------------
  Sum                            4.29486727E+03  9.25398024E+02  8.82927065E-12  4.04000006E+02
```

critic2 took 5.7 s, reading the grids included, with 16 threads (AMD EPYC).

The error bar is the size of the change in each element's mean. It covers the settings, but neither the functional nor the choice of how to divide space.

| Element | First run (e) | Lighter settings (e) | ± |
| --- | --- | --- | --- |
| Ba | +0.843 | +0.856 | 0.013 |
| Ti | +0.396 | +0.351 | 0.045 |
| Zn | -1.275 | -1.254 | 0.021 |

Hirshfeld's rule divides space otherwise. It shares the density at each point among the atoms in proportion to their free, neutral densities, and usually gives smaller charges. Here it was applied to the smooth valence density of the first run.

```
* Integrated atomic properties
# Integrable properties 1 to 4
# Id   cp   ncp   Name  Z   mult     Volume            Pop             Lap          electrons
  1    1    1      Ti   22  --   1.14341468E+02  2.13297973E+01  3.89959904E-01  1.20213816E+01
  2    2    2      Ti   22  --   1.14428914E+02  2.34028825E+01  7.56042536E-01  1.20220850E+01
  3    3    3      Ti   22  --   1.13639432E+02  2.14854157E+01  8.42868031E-02  1.20191327E+01
  4    4    4      Ti   22  --   1.14289905E+02  2.14695468E+01  3.85921922E-01  1.20173585E+01
  5    5    5      Ti   22  --   1.13966182E+02  2.28800813E+01  3.74593900E-01  1.20181945E+01
  6    6    6      Ti   22  --   1.28477879E+02  2.13815808E+01  4.11701190E-01  1.20184683E+01
  7    7    7      Ti   22  --   1.17031544E+02  2.19787380E+01  7.48483495E-01  1.20429141E+01
  8    8    8      Ti   22  --   1.13733231E+02  2.15474369E+01  8.00781629E-01  1.20302665E+01
  9    9    9      Ti   22  --   1.15050574E+02  2.15212969E+01  3.33598351E-01  1.20111812E+01
  10   10   10     Ti   22  --   1.13656148E+02  2.17084784E+01  3.89895370E-01  1.20296920E+01
  11   11   11     Ti   22  --   1.31307609E+02  2.66444610E+01  1.04926399E+00  1.20307699E+01
  12   12   12     Ti   22  --   1.14344083E+02  2.14503286E+01  3.73381382E-01  1.20228580E+01
  13   13   13     Ti   22  --   1.14460440E+02  2.36333964E+01  7.44994187E-01  1.20228119E+01
  14   14   14     Ti   22  --   1.13505473E+02  2.15071815E+01  8.36511568E-02  1.20146392E+01
  15   15   15     Ti   22  --   1.14142281E+02  2.18639928E+01  3.60441991E-01  1.20130118E+01
  16   16   16     Ti   22  --   1.13797845E+02  2.31779874E+01  3.59765412E-01  1.20136934E+01
  17   17   17     Ti   22  --   1.27485282E+02  2.16807266E+01  3.97523440E-01  1.20189258E+01
  18   18   18     Ti   22  --   1.16212362E+02  2.33529550E+01  7.31041000E-01  1.20404257E+01
  19   19   19     Ti   22  --   1.17014494E+02  2.16988782E+01  6.49398764E-01  1.20254648E+01
  20   20   20     Ti   22  --   1.13627209E+02  2.13409094E+01  8.00959989E-01  1.20260216E+01
  21   21   21     Ti   22  --   1.15049967E+02  2.13230523E+01  3.31946631E-01  1.20126248E+01
  22   22   22     Ti   22  --   1.15859170E+02  2.38132781E+01  6.06285694E-01  1.20190012E+01
  23   23   23     Ti   22  --   1.16119960E+02  2.12680750E+01  6.28393293E-01  1.20168935E+01
  24   24   24     Ti   22  --   1.13098804E+02  2.24288649E+01  3.84651149E-01  1.20231870E+01
  25   25   25     Zn   30  --   9.24295198E+01  2.88076751E+01 -2.01432815E+00  1.19183874E+01
  26   26   26     Zn   30  --   9.18999098E+01  3.14362514E+01 -1.62336480E+00  1.19297416E+01
  27   27   27     Zn   30  --   9.17705834E+01  3.35122877E+01 -2.14082077E+00  1.19182670E+01
  28   28   28     Zn   30  --   9.18764396E+01  2.88162202E+01 -2.04563635E+00  1.19203315E+01
  29   29   29     Zn   30  --   1.25276831E+02  2.89389761E+01 -1.73271958E+00  1.19877242E+01
  30   30   30     Zn   30  --   9.18951340E+01  3.30722256E+01 -1.65922594E+00  1.19292785E+01
  31   31   31     Zn   30  --   1.20364933E+02  2.87153776E+01 -1.41146473E+00  1.20239022E+01
  32   32   32     Zn   30  --   9.95909258E+01  2.97385779E+01 -1.56735453E+00  1.19412825E+01
  33   33   33     Ba   56  --   3.51190192E+02  5.57359656E+01  9.15610930E-01  9.95860765E+00
  34   34   34     Ba   56  --   3.43932549E+02  5.83883251E+01  1.10234075E+00  9.94147426E+00
------------------------------------------------------------------------------------------------
  Sum                            4.29486727E+03  8.91051224E+02  1.16400334E-09  4.04000000E+02
```

critic2 took 33.0 s, reading the grids included, with 16 threads (AMD EPYC).

| Element | Valence | Mean N | Hirshfeld charge (e) | Bader charge (e) |
| --- | --- | --- | --- | --- |
| Ba | 10 | 9.950 | +0.050 | +0.843 |
| Ti | 12 | 12.022 | -0.022 | +0.396 |
| Zn | 12 | 11.946 | +0.054 | -1.275 |

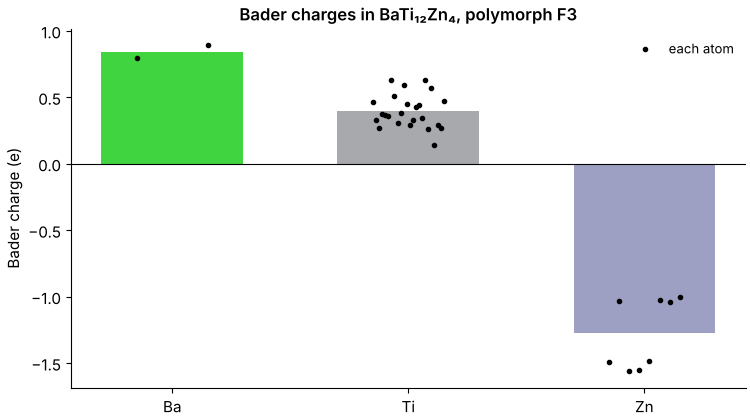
Ordering F3-211 (Cm). The Bader charge of each atom (dots) and each element's mean (bars).

Neighbours are pairs with no third atom in the sphere that they span, and within 1.2 times either atom's nearest distance, with each distance scaled by the two covalent radii. A contact with under a fifth of the density of the densest one between the same elements is left out, as is one whose line dips twice. Along each pair's straight line the density of all electrons was interpolated, and its least value found. That lies close to the bond critical point of an unbent bond. It is low where closed shells touch, and higher where electrons are shared. Its place divides the distance into two radii.

| Pair | Distance (Å) | In the cell | Least density (e/Å³) | First radius (Å) | Second radius (Å) |
| --- | --- | --- | --- | --- | --- |
| Zn7–Zn8 | 2.624 | 2 | 0.258 | 1.31 | 1.31 |
| Zn2–Zn6 | 2.854 | 4 | 0.213 | 1.43 | 1.43 |
| Ti11–Zn7 | 2.586 | 1 | 0.257 | 1.27 | 1.32 |
| Ti11–Zn7 | 2.587 | 1 | 0.257 | 1.27 | 1.32 |
| Ti6–Zn5 | 2.737 | 2 | 0.211 | 1.29 | 1.45 |
| Ti17–Zn5 | 2.749 | 2 | 0.210 | 1.29 | 1.46 |
| Ti8–Zn2 | 2.762 | 2 | 0.208 | 1.30 | 1.46 |
| Ti13–Zn6 | 2.768 | 2 | 0.206 | 1.30 | 1.47 |
| Ti2–Zn2 | 2.769 | 2 | 0.205 | 1.30 | 1.47 |
| Ti8–Zn6 | 2.776 | 2 | 0.204 | 1.30 | 1.47 |
| Ti2–Zn6 | 2.777 | 1 | 0.204 | 1.31 | 1.47 |
| Ti20–Zn6 | 2.777 | 2 | 0.204 | 1.31 | 1.47 |
| Ti2–Zn6 | 2.778 | 1 | 0.204 | 1.31 | 1.47 |
| Ti13–Zn2 | 2.782 | 1 | 0.203 | 1.31 | 1.47 |
| Ti13–Zn2 | 2.783 | 1 | 0.203 | 1.31 | 1.47 |
| Ti20–Zn2 | 2.784 | 1 | 0.204 | 1.31 | 1.48 |
| Ti18–Zn8 | 2.785 | 2 | 0.206 | 1.31 | 1.48 |
| Ti20–Zn2 | 2.785 | 1 | 0.203 | 1.31 | 1.48 |
| Ti7–Zn8 | 2.818 | 2 | 0.205 | 1.32 | 1.49 |
| Ti4–Zn4 | 2.829 | 2 | 0.200 | 1.33 | 1.50 |
| Ti5–Zn3 | 2.831 | 2 | 0.201 | 1.33 | 1.50 |
| Ti7–Zn1 | 2.839 | 2 | 0.198 | 1.33 | 1.50 |
| Ti9–Zn4 | 2.843 | 2 | 0.197 | 1.34 | 1.51 |
| Ti16–Zn3 | 2.845 | 2 | 0.199 | 1.34 | 1.51 |
| Ti1–Zn1 | 2.849 | 2 | 0.196 | 1.34 | 1.51 |
| Ti24–Zn3 | 2.853 | 2 | 0.196 | 1.34 | 1.51 |
| Ti19–Zn1 | 2.854 | 4 | 0.202 | 1.34 | 1.51 |
| Ti22–Zn3 | 2.854 | 4 | 0.204 | 1.34 | 1.51 |
| Ti23–Zn4 | 2.854 | 4 | 0.203 | 1.34 | 1.51 |
| Ti11–Zn8 | 2.855 | 4 | 0.203 | 1.34 | 1.51 |
| Ti15–Zn4 | 2.856 | 2 | 0.197 | 1.34 | 1.51 |
| Ti10–Zn3 | 2.862 | 2 | 0.193 | 1.35 | 1.52 |
| Ti21–Zn4 | 2.862 | 2 | 0.194 | 1.35 | 1.52 |
| Ti12–Zn1 | 2.866 | 1 | 0.193 | 1.35 | 1.52 |
| Ti12–Zn1 | 2.867 | 1 | 0.193 | 1.35 | 1.52 |
| Ti18–Zn1 | 2.872 | 2 | 0.192 | 1.35 | 1.52 |
| Ti10–Ti17 | 2.793 | 2 | 0.226 | 1.40 | 1.40 |
| Ti17–Ti24 | 2.802 | 2 | 0.224 | 1.40 | 1.40 |
| Ti10–Ti6 | 2.806 | 2 | 0.220 | 1.40 | 1.40 |
| Ti12–Ti20 | 2.828 | 2 | 0.216 | 1.41 | 1.41 |
| Ti16–Ti22 | 2.834 | 2 | 0.200 | 1.42 | 1.42 |
| Ti19–Ti7 | 2.836 | 2 | 0.200 | 1.45 | 1.39 |
| Ti24–Ti6 | 2.837 | 2 | 0.220 | 1.42 | 1.42 |
| Ti21–Ti23 | 2.839 | 2 | 0.198 | 1.42 | 1.42 |
| Ti22–Ti24 | 2.842 | 2 | 0.194 | 1.42 | 1.42 |
| Ti22–Ti5 | 2.842 | 2 | 0.198 | 1.42 | 1.42 |
| Ti23–Ti9 | 2.842 | 2 | 0.197 | 1.42 | 1.42 |
| Ti1–Ti20 | 2.846 | 2 | 0.215 | 1.42 | 1.42 |
| Ti1–Ti8 | 2.846 | 2 | 0.212 | 1.42 | 1.42 |
| Ti15–Ti16 | 2.846 | 2 | 0.209 | 1.42 | 1.42 |
| Ti18–Ti19 | 2.847 | 2 | 0.199 | 1.42 | 1.42 |
| Ti11–Ti18 | 2.850 | 2 | 0.210 | 1.43 | 1.43 |
| Ti12–Ti8 | 2.850 | 2 | 0.214 | 1.43 | 1.43 |
| Ti23–Ti4 | 2.852 | 2 | 0.195 | 1.43 | 1.43 |
| Ti1–Ti12 | 2.854 | 4 | 0.193 | 1.43 | 1.43 |
| Ti10–Ti24 | 2.854 | 4 | 0.200 | 1.43 | 1.43 |
| Ti13–Ti2 | 2.854 | 4 | 0.201 | 1.43 | 1.43 |
| Ti14–Ti3 | 2.854 | 4 | 0.192 | 1.43 | 1.43 |
| Ti15–Ti4 | 2.854 | 4 | 0.198 | 1.43 | 1.43 |
| Ti16–Ti5 | 2.854 | 4 | 0.199 | 1.43 | 1.43 |
| Ti17–Ti6 | 2.854 | 4 | 0.196 | 1.43 | 1.43 |
| Ti18–Ti7 | 2.854 | 2 | 0.199 | 1.43 | 1.43 |
| Ti20–Ti8 | 2.854 | 4 | 0.200 | 1.43 | 1.43 |
| Ti21–Ti9 | 2.854 | 4 | 0.200 | 1.43 | 1.43 |
| Ti18–Ti7 | 2.855 | 2 | 0.199 | 1.43 | 1.43 |
| Ti15–Ti23 | 2.857 | 2 | 0.195 | 1.43 | 1.43 |
| Ti15–Ti5 | 2.860 | 2 | 0.209 | 1.43 | 1.43 |
| Ti11–Ti7 | 2.861 | 2 | 0.197 | 1.40 | 1.46 |
| Ti13–Ti3 | 2.863 | 2 | 0.207 | 1.43 | 1.43 |
| Ti4–Ti5 | 2.865 | 2 | 0.205 | 1.43 | 1.43 |
| Ti14–Ti2 | 2.867 | 2 | 0.206 | 1.43 | 1.43 |
| Ti12–Ti19 | 2.870 | 2 | 0.191 | 1.44 | 1.44 |
| Ti10–Ti22 | 2.873 | 2 | 0.190 | 1.44 | 1.44 |
| Ti16–Ti4 | 2.873 | 2 | 0.207 | 1.44 | 1.44 |
| Ti1–Ti19 | 2.874 | 2 | 0.193 | 1.44 | 1.44 |
| Ti2–Ti3 | 2.875 | 2 | 0.208 | 1.44 | 1.44 |
| Ti13–Ti14 | 2.876 | 2 | 0.207 | 1.44 | 1.44 |
| Ti14–Ti21 | 2.881 | 2 | 0.200 | 1.44 | 1.44 |
| Ti3–Ti9 | 2.892 | 2 | 0.199 | 1.45 | 1.45 |
| Ti21–Ti3 | 2.894 | 1 | 0.200 | 1.45 | 1.45 |
| Ti21–Ti3 | 2.895 | 1 | 0.200 | 1.45 | 1.45 |
| Ti14–Ti9 | 2.900 | 2 | 0.199 | 1.45 | 1.45 |
| Ba2–Zn7 | 3.316 | 2 | 0.122 | 1.69 | 1.62 |
| Ba2–Zn7 | 3.318 | 2 | 0.121 | 1.69 | 1.63 |
| Ba1–Zn5 | 3.361 | 2 | 0.111 | 1.71 | 1.65 |
| Ba1–Zn5 | 3.362 | 2 | 0.110 | 1.71 | 1.65 |
| Ba2–Zn8 | 3.936 | 1 | 0.066 | 1.89 | 2.05 |
| Ba2–Zn8 | 3.938 | 1 | 0.066 | 1.89 | 2.05 |
| Ba2–Ti11 | 3.863 | 2 | 0.077 | 1.89 | 1.97 |
| Ba1–Ti6 | 4.138 | 2 | 0.068 | 1.90 | 2.23 |
| Ba1–Ti17 | 4.175 | 1 | 0.067 | 1.92 | 2.25 |
| Ba1–Ti17 | 4.176 | 1 | 0.067 | 1.92 | 2.26 |
| Ba1–Ba1 | 4.021 | 1 | 0.036 | 2.01 | 2.01 |
| Ba2–Ba2 | 4.021 | 1 | 0.043 | 2.01 | 2.01 |
| Ba1–Ba1 | 4.052 | 1 | 0.035 | 2.03 | 2.03 |
| Ba2–Ba2 | 4.052 | 1 | 0.032 | 2.03 | 2.03 |
| Ba1–Ba2 | 4.128 | 1 | 0.027 | 2.06 | 2.06 |

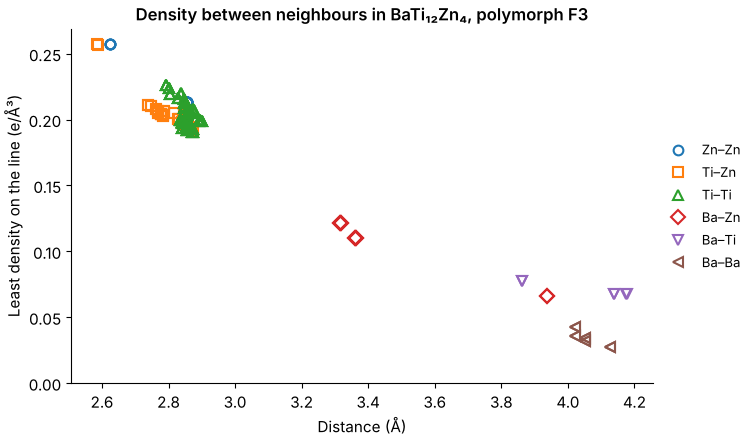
Ordering F3-211 (Cm). The least electron density on the straight line between each pair of neighbours, against their distance.

This is the density in e/Å³ along the densest contact of each pair of elements, against the share of the way from the first atom to the second.

| Share | Zn–Zn, 2.62 Å | Ti–Zn, 2.59 Å | Ti–Ti, 2.79 Å | Ba–Zn, 3.32 Å | Ba–Ti, 3.86 Å | Ba–Ba, 4.02 Å |
| --- | --- | --- | --- | --- | --- | --- |
| 0.15 | 20 | 9.61 | 8.62 | 10.7 | 5.2 | 4.35 |
| 0.20 | 6.24 | 5.67 | 4.46 | 3 | 1.86 | 1.66 |
| 0.25 | 2.11 | 2.71 | 1.92 | 1.52 | 0.92 | 0.8 |
| 0.30 | 0.886 | 1.22 | 0.825 | 0.837 | 0.426 | 0.353 |
| 0.35 | 0.484 | 0.589 | 0.417 | 0.441 | 0.199 | 0.154 |
| 0.40 | 0.334 | 0.348 | 0.28 | 0.239 | 0.11 | 0.0762 |
| 0.45 | 0.274 | 0.269 | 0.237 | 0.15 | 0.0818 | 0.0491 |
| 0.50 | 0.258 | 0.258 | 0.226 | 0.123 | 0.0774 | 0.0426 |
| 0.55 | 0.272 | 0.288 | 0.236 | 0.129 | 0.0824 | 0.0491 |
| 0.60 | 0.331 | 0.367 | 0.277 | 0.16 | 0.0921 | 0.0762 |
| 0.65 | 0.48 | 0.539 | 0.409 | 0.221 | 0.111 | 0.154 |
| 0.70 | 0.883 | 0.981 | 0.802 | 0.353 | 0.164 | 0.353 |
| 0.75 | 2.11 | 2.3 | 1.87 | 0.706 | 0.358 | 0.799 |
| 0.80 | 6.23 | 6.66 | 4.36 | 2.01 | 1.15 | 1.66 |
| 0.85 | 19.9 | 20.8 | 8.42 | 7.94 | 3.89 | 4.35 |

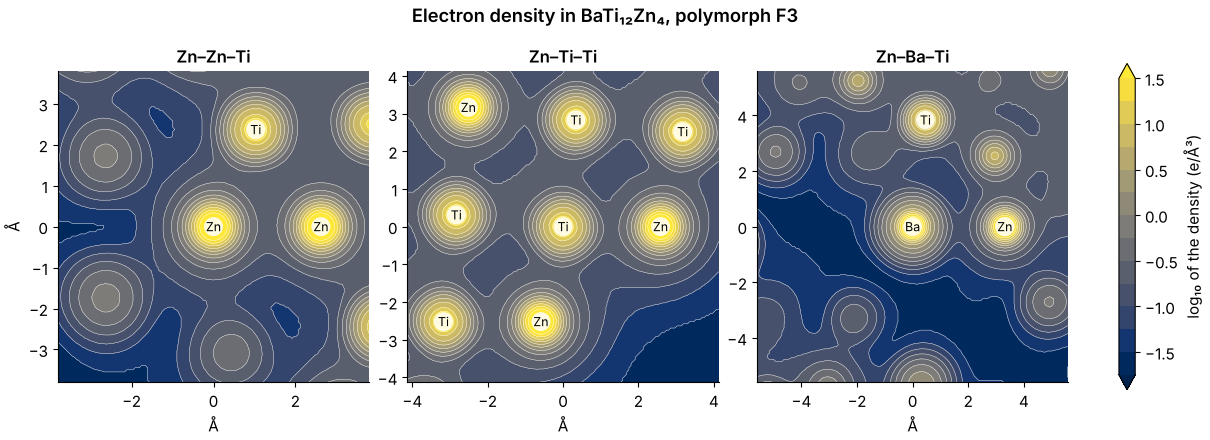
Ordering F3-211 (Cm). The density of all electrons in planes through Zn–Zn–Ti, Zn–Ti–Ti and Zn–Ba–Ti, with contours a quarter of a decade apart. Atoms within 0.35 Å of a plane are labelled.

The electron localisation function, ELF, is near 1 where electrons pair, 0.5 in a uniform gas, and near 0 between closed shells. It was found from the smooth valence orbitals on a grid of 24×24×240 points, so it is only qualitative near a nucleus, and means nothing inside the cores. These are its values along the same lines.

| Share | Zn–Zn | Ti–Zn | Ti–Ti | Ba–Zn | Ba–Ti | Ba–Ba |
| --- | --- | --- | --- | --- | --- | --- |
| 0.25 | 0.15 | 0.75 | 0.65 | 0.90 | 0.86 | 0.84 |
| 0.30 | 0.21 | 0.53 | 0.34 | 0.84 | 0.67 | 0.64 |
| 0.35 | 0.22 | 0.27 | 0.15 | 0.67 | 0.29 | 0.27 |
| 0.40 | 0.23 | 0.15 | 0.13 | 0.35 | 0.10 | 0.07 |
| 0.45 | 0.30 | 0.15 | 0.18 | 0.15 | 0.09 | 0.04 |
| 0.50 | 0.35 | 0.23 | 0.22 | 0.14 | 0.15 | 0.03 |
| 0.55 | 0.29 | 0.29 | 0.18 | 0.25 | 0.21 | 0.04 |
| 0.60 | 0.22 | 0.27 | 0.12 | 0.36 | 0.18 | 0.07 |
| 0.65 | 0.21 | 0.26 | 0.14 | 0.31 | 0.10 | 0.27 |
| 0.70 | 0.21 | 0.24 | 0.31 | 0.24 | 0.07 | 0.64 |
| 0.75 | 0.15 | 0.17 | 0.62 | 0.24 | 0.15 | 0.84 |

| Pair | Mean ELF where the density is least |
| --- | --- |
| Zn–Zn | 0.38 |
| Ti–Zn | 0.23 |
| Ti–Ti | 0.23 |
| Ba–Zn | 0.14 |
| Ba–Ti | 0.13 |
| Ba–Ba | 0.02 |

Its maxima above 0.6 that lie over 0.45 Å from every nucleus mark bonding pairs, lone pairs, or the closed outer shell of an anion or a cation. One this close to a heavy atom can lie inside its core. In a void with almost no density the function is unreliable. This is the highest beside each site.

| Nearest site | ELF | Fractional position | Distance (Å) | Next nearest | Its distance (Å) |
| --- | --- | --- | --- | --- | --- |
| Ba2 | 0.91 | 0.250 0.417 0.821 | 0.82 | Zn7 | 3.26 |
| Ba1 | 0.90 | 0.542 0.583 0.900 | 0.83 | Zn5 | 3.21 |
| Ti11 | 0.83 | 0.958 0.292 0.725 | 0.48 | Zn7 | 2.37 |
| Ti18 | 0.83 | 0.833 0.750 0.662 | 0.50 | Zn1 | 2.37 |
| Ti13 | 0.83 | 0.292 0.792 0.425 | 0.50 | Zn6 | 2.41 |
| Ti2 | 0.83 | 0.792 0.292 0.425 | 0.50 | Ti13 | 2.41 |
| Ti24 | 0.83 | 0.958 0.958 0.062 | 0.48 | Ti10 | 2.44 |
| Ti12 | 0.83 | 0.833 0.875 0.575 | 0.48 | Zn1 | 2.44 |
| Ti21 | 0.83 | 0.583 0.083 0.308 | 0.47 | Ti9 | 2.46 |
| Ti20 | 0.83 | 0.333 0.833 0.512 | 0.48 | Ti8 | 2.42 |
| Ti7 | 0.83 | 0.417 0.333 0.662 | 0.49 | Zn1 | 2.35 |
| Ti8 | 0.83 | 0.667 0.333 0.512 | 0.51 | Ti20 | 2.39 |
| Ti1 | 0.83 | 0.375 0.333 0.575 | 0.47 | Zn1 | 2.43 |
| Ti14 | 0.83 | 0.250 0.125 0.375 | 0.47 | Ti2 | 2.49 |
| Ti9 | 0.83 | 0.250 0.708 0.308 | 0.50 | Zn4 | 2.42 |
| Ti17 | 0.83 | 0.542 0.917 0.000 | 0.48 | Zn5 | 2.46 |
| Ti23 | 0.83 | 0.208 0.208 0.258 | 0.48 | Zn4 | 2.41 |
| Ti16 | 0.83 | 0.000 0.000 0.154 | 0.50 | Ti5 | 2.41 |
| Ti10 | 0.83 | 0.458 0.458 0.062 | 0.49 | Ti24 | 2.44 |
| Ti5 | 0.83 | 0.500 0.500 0.154 | 0.50 | Ti16 | 2.42 |
| Ti4 | 0.83 | 0.042 0.667 0.221 | 0.50 | Zn4 | 2.39 |
| Ti22 | 0.83 | 0.625 0.125 0.117 | 0.49 | Ti16 | 2.43 |
| Ti15 | 0.83 | 0.667 0.208 0.217 | 0.51 | Ti4 | 2.42 |
| Ti19 | 0.83 | 0.250 0.750 0.629 | 0.50 | Ti7 | 2.43 |
| Ti3 | 0.83 | 0.625 0.750 0.358 | 0.50 | Ti21 | 2.45 |
| Ti6 | 0.83 | 0.917 0.583 0.000 | 0.52 | Zn5 | 2.36 |
| Zn5 | 0.72 | 0.000 0.000 0.004 | 1.76 | Ti6 | 2.00 |
| Zn6 | 0.71 | 0.750 0.750 0.517 | 1.89 | Ti20 | 1.98 |
| Zn2 | 0.71 | 0.208 0.208 0.421 | 1.86 | Ti2 | 2.00 |
| Zn4 | 0.61 | 0.167 0.625 0.262 | 1.87 | Ti4 | 1.99 |
| Zn3 | 0.61 | 0.042 0.083 0.108 | 1.92 | Ti22 | 1.96 |

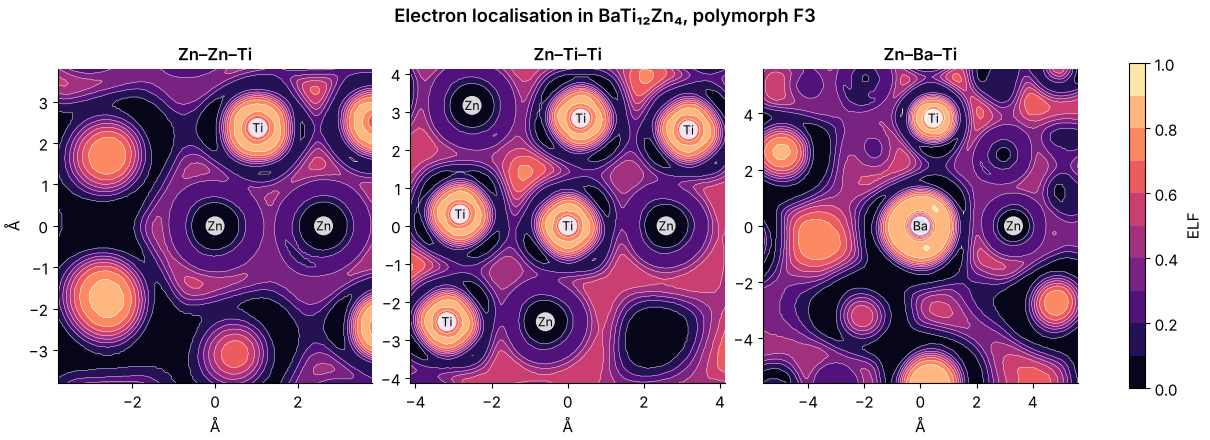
Ordering F3-211 (Cm). The electron localisation function of the valence electrons in planes through Zn–Zn–Ti, Zn–Ti–Ti and Zn–Ba–Ti. Atoms within 0.35 Å of a plane are labelled, and values inside their cores mean nothing. Any specks or ragged edges where the density is low are numerical noise.

VASP averages an electron's electrostatic energy in the smooth density over a small sphere round each nucleus. Between atoms of one element, a lower energy tends to bind the core electrons more tightly. It isn't a core level, which also feels exchange and correlation, and the true shape of the atom's own shells inside its sphere. So calculated core levels can split by more or less. These are VASP's values in eV, with the atoms in order of atomic number.

```
 average (electrostatic) potential at core
       1-101.8601       2-101.9113       3-101.7520       4-101.7668       5-101.7687
       6-101.9966       7-101.7332       8-101.9473       9-101.7322      10-101.8062
      11-102.0622      12-101.8522      13-101.9037      14-101.7573      15-101.7915
      16-101.7955      17-101.9903      18-101.7362      19-101.7389      20-101.9693
      21-101.7202      22-101.6887      23-101.7315      24-101.8391      25 -66.5926
      26 -66.9937      27 -66.6328      28 -66.5888      29 -67.0207      30 -66.9940
      31 -67.0423      32 -66.6652      33 -86.6314      34 -86.6539
```

| Site | Energy at the core (eV) | Below the element's mean (eV) | Madelung potential of the Bader charges (V) |
| --- | --- | --- | --- |
| Ba1 | -86.631 | -0.01 | -4.50 |
| Ba2 | -86.654 | +0.01 | -8.05 |
| Ti1 | -101.860 | +0.03 | -2.69 |
| Ti2 | -101.911 | +0.08 | -6.90 |
| Ti3 | -101.752 | -0.08 | +2.30 |
| Ti4 | -101.767 | -0.06 | +2.97 |
| Ti5 | -101.769 | -0.06 | +4.43 |
| Ti6 | -101.997 | +0.17 | +0.90 |
| Ti7 | -101.733 | -0.09 | -9.16 |
| Ti8 | -101.947 | +0.12 | -6.91 |
| Ti9 | -101.732 | -0.09 | -0.25 |
| Ti10 | -101.806 | -0.02 | +3.31 |
| Ti11 | -102.062 | +0.24 | -13.20 |
| Ti12 | -101.852 | +0.03 | -2.50 |
| Ti13 | -101.904 | +0.08 | -6.56 |
| Ti14 | -101.757 | -0.07 | +1.92 |
| Ti15 | -101.791 | -0.04 | +2.78 |
| Ti16 | -101.796 | -0.03 | +3.95 |
| Ti17 | -101.990 | +0.16 | +1.24 |
| Ti18 | -101.736 | -0.09 | -9.33 |
| Ti19 | -101.739 | -0.09 | -5.11 |
| Ti20 | -101.969 | +0.14 | -7.19 |
| Ti21 | -101.720 | -0.11 | +1.15 |
| Ti22 | -101.689 | -0.14 | +1.63 |
| Ti23 | -101.731 | -0.10 | -2.17 |
| Ti24 | -101.839 | +0.01 | +2.41 |
| Zn1 | -66.593 | -0.22 | +9.30 |
| Zn2 | -66.994 | +0.18 | -1.04 |
| Zn3 | -66.633 | -0.18 | +16.72 |
| Zn4 | -66.589 | -0.23 | +12.68 |
| Zn5 | -67.021 | +0.20 | +11.31 |
| Zn6 | -66.994 | +0.18 | -1.09 |
| Zn7 | -67.042 | +0.23 | +0.40 |
| Zn8 | -66.665 | -0.15 | +0.18 |

The Madelung potentials are Ewald sums over point charges at the other nuclei. A higher one binds electrons more tightly, but it leaves out the atom's own charge and the shapes of its neighbours, so it need not follow small shifts. Their energy, E = ½ Σ qV, is -1.62 eV per atom with the Bader charges.

### Means over the orderings

The weights are scaled to add to one: 0.785, 0.204 and 0.011. The spread is the weighted standard deviation.

| Element | Bader charge (e) | Spread between orderings (e) | Volume (Å³) |
| --- | --- | --- | --- |
| Ba | +0.862 | 0.004 | 40.79 |
| Ti | +0.423 | 0.009 | 15.17 |
| Zn | -1.271 | 0.037 | 23.34 |

| Pair | Distance (Å) | Least density (e/Å³) | Orderings that have it |
| --- | --- | --- | --- |
| Ti–Zn | 2.782 | 0.205 | F3-62 (Cm), F3-1 (Cm) and F3-211 (Cm) |
| Ti–Ti | 2.867 | 0.202 | F3-62 (Cm), F3-1 (Cm) and F3-211 (Cm) |
| Ba–Zn | 3.379 | 0.109 | F3-62 (Cm), F3-1 (Cm) and F3-211 (Cm) |
| Ba–Ti | 4.089 | 0.069 | F3-62 (Cm), F3-1 (Cm) and F3-211 (Cm) |
| Ba–Ba | 4.079 | 0.032 | F3-62 (Cm), F3-1 (Cm) and F3-211 (Cm) |
| Zn–Zn | 2.777 | 0.228 | F3-211 (Cm) |

Maxima of the density away from the nuclei hold 0.050 electrons per atom, which are counted for no atom.

## Inelastic neutron scattering of polymorph F3

The phonons here are calculated in the learned interatomic potential that was used for the structure search.

A neutron that creates a phonon loses that phonon's energy, so the scattering at each momentum transfer Q maps the spectrum. For one mode of angular frequency ω and eigenvector e, the strength is |Σ b·exp(−Q·U·Q/2)·(Q·e)/√m|²·(n + 1)·ħ/(2ω). Σ runs over the primitive cell's N atoms, b is the natural element's coherent scattering length in pymatgen's table, U the atom's mean square displacement, m its mass and n the mode's occupation. The dynamical matrix is taken at Q with the atoms' positions in its phases, so e already holds the phase factor through which the atoms interfere. S(Q, E) is the sum of the strengths in an energy bin, averaged over the directions of Q, and divided by N and by the bin's width. Modes under 0.1 THz are left out.

Polymorph F3 is an ensemble of orderings. This covers ordering F3-62 (Cm, 34 atoms) and ordering F3-1 (Cm, 34 atoms), which stand for 78% and 20% of its weight at 300 K, each for itself and for any uncalculated orderings that are assigned to it.

### Ordering F3-62

The phonons are the learned potential's, from a supercell of 2686 atoms. In each of 40 shells of Q, 0.25 1/Å thick, 100 vectors were drawn at random. The table gives S(Q, E) in thousandths of fm² per meV and atom, averaged over ranges of Q in 1/Å. Empty rows are skipped. Below the optical modes the scattering comes from few of the vectors, and is the least sure. Warming fills the low modes, but its thermal factor also weakens every one-phonon line, so the warm spectrum can lie under the cold one at high energies.

| Energy (meV) | 20 K, Q 0 to 2 | 20 K, Q 2 to 4 | 20 K, Q 4 to 6 | 20 K, Q 6 to 8 | 20 K, Q 8 to 10 | 300 K, Q 2 to 10 |
| --- | --- | --- | --- | --- | --- | --- |
| 0.0 to 0.9 | 0.1 | 0.2 | 0.0 | 4.8 | 0.1 | 12.0 |
| 0.9 to 1.8 | 0.2 | 1.5 | 5.2 | 5.3 | 21.6 | 56.6 |
| 1.8 to 2.7 | 0.1 | 1.7 | 6.4 | 11.4 | 19.3 | 57.0 |
| 2.7 to 3.7 | 0.3 | 3.4 | 6.6 | 14.6 | 19.5 | 51.9 |
| 3.7 to 4.6 | 0.3 | 4.5 | 9.2 | 19.1 | 30.3 | 60.5 |
| 4.6 to 5.5 | 0.5 | 6.3 | 14.6 | 27.6 | 52.5 | 77.8 |
| 5.5 to 6.4 | 1.7 | 16.5 | 45.0 | 82.4 | 121.3 | 169.5 |
| 6.4 to 7.3 | 1.4 | 11.4 | 29.1 | 55.9 | 85.4 | 109.6 |
| 7.3 to 8.2 | 1.3 | 10.3 | 26.5 | 48.3 | 76.0 | 90.3 |
| 8.2 to 9.2 | 1.6 | 10.1 | 27.0 | 52.1 | 71.4 | 87.1 |
| 9.2 to 10.1 | 1.2 | 9.2 | 24.7 | 46.0 | 67.9 | 74.8 |
| 10.1 to 11.0 | 1.3 | 8.9 | 24.5 | 44.7 | 60.9 | 70.0 |
| 11.0 to 11.9 | 1.7 | 10.7 | 25.3 | 48.8 | 70.3 | 74.5 |
| 11.9 to 12.8 | 2.6 | 13.0 | 31.2 | 62.7 | 100.5 | 92.2 |
| 12.8 to 13.7 | 3.6 | 18.5 | 45.4 | 88.8 | 129.3 | 114.0 |
| 13.7 to 14.7 | 3.7 | 19.2 | 44.7 | 90.5 | 136.4 | 111.3 |
| 14.7 to 15.6 | 3.6 | 18.1 | 49.2 | 91.8 | 137.0 | 114.4 |
| 15.6 to 16.5 | 3.4 | 19.7 | 50.8 | 94.9 | 153.3 | 118.9 |
| 16.5 to 17.4 | 3.4 | 21.6 | 58.3 | 105.6 | 161.6 | 128.6 |
| 17.4 to 18.3 | 1.9 | 14.1 | 42.4 | 72.1 | 114.0 | 87.7 |
| 18.3 to 19.2 | 1.4 | 11.8 | 34.6 | 62.1 | 102.4 | 73.5 |
| 19.2 to 20.2 | 1.1 | 12.1 | 31.9 | 59.7 | 98.7 | 68.8 |
| 20.2 to 21.1 | 1.1 | 12.8 | 33.6 | 62.6 | 96.6 | 68.5 |
| 21.1 to 22.0 | 1.0 | 11.5 | 30.2 | 55.6 | 88.1 | 60.1 |
| 22.0 to 22.9 | 0.8 | 10.2 | 26.1 | 48.6 | 69.5 | 48.6 |
| 22.9 to 23.8 | 0.9 | 9.1 | 23.8 | 43.3 | 68.5 | 44.5 |
| 23.8 to 24.7 | 0.6 | 7.4 | 19.7 | 35.6 | 54.7 | 35.7 |
| 24.7 to 25.6 | 0.7 | 7.6 | 22.4 | 36.8 | 59.7 | 37.7 |
| 25.6 to 26.6 | 0.9 | 8.8 | 24.7 | 44.5 | 71.3 | 43.3 |
| 26.6 to 27.5 | 0.9 | 9.3 | 24.5 | 45.0 | 70.7 | 42.7 |
| 27.5 to 28.4 | 1.1 | 7.5 | 20.0 | 37.7 | 54.2 | 33.5 |
| 28.4 to 29.3 | 0.9 | 6.4 | 15.5 | 30.1 | 47.0 | 27.2 |
| 29.3 to 30.2 | 1.3 | 7.1 | 18.1 | 34.5 | 49.8 | 29.8 |
| 30.2 to 31.1 | 1.3 | 7.2 | 17.7 | 32.4 | 49.2 | 28.6 |
| 31.1 to 32.1 | 1.3 | 5.0 | 13.5 | 24.7 | 37.4 | 21.4 |
| 32.1 to 33.0 | 1.6 | 6.5 | 16.6 | 30.5 | 45.9 | 26.4 |
| 33.0 to 33.9 | 1.1 | 5.2 | 13.1 | 23.5 | 36.4 | 20.8 |
| 33.9 to 34.8 | 0.2 | 1.2 | 2.9 | 4.2 | 7.2 | 4.1 |
| 34.8 to 35.7 | 0.1 | 0.4 | 1.1 | 2.3 | 2.5 | 1.6 |

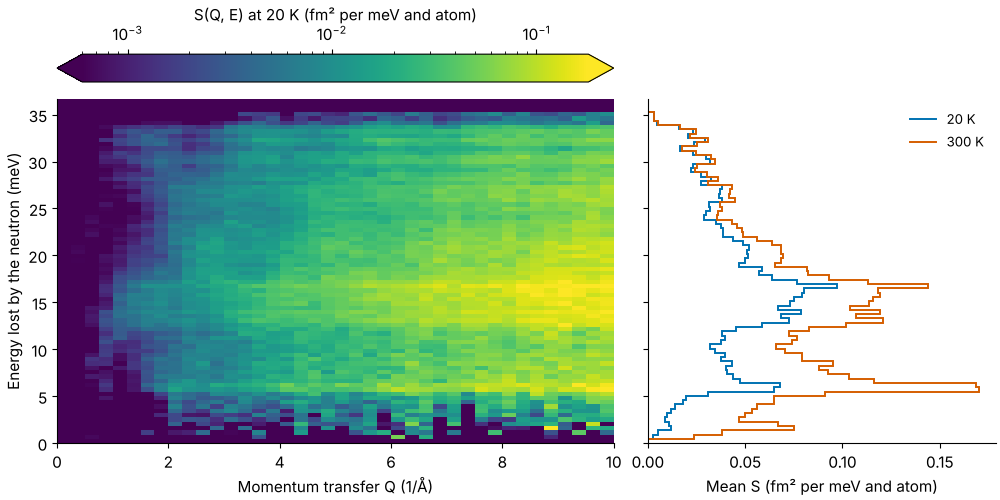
The coherent one-phonon scattering by a powder of ordering F3-62 at 20 K (left, on a logarithmic scale), and its mean over Q from 2 to 10 1/Å at two temperatures (right). The speckle comes from sampling 100 vectors in each shell of Q.

These are the peaks of the mean spectrum at 20 K. A peak is a bin, 0.46 meV wide, that stands over three combined standard errors above the dip between it and any higher one. The search starts after the first bin that lies wholly above 0.1 THz, and at most the ten highest are listed.

| Energy (meV) | THz | S (fm² per meV and atom) | Standard error of S over ten batches of directions |
| --- | --- | --- | --- |
| 6.2 | 1.50 | 0.0678 | ±0.0019 |
| 14.0 | 3.38 | 0.0787 | ±0.0016 |
| 16.7 | 4.04 | 0.0971 | ±0.0018 |
| 25.9 | 6.26 | 0.0383 | ±0.0009 |
| 28.2 | 6.81 | 0.0324 | ±0.0009 |
| 30.0 | 7.25 | 0.0317 | ±0.0008 |
| 32.3 | 7.81 | 0.0291 | ±0.0005 |

### Ordering F3-1

The phonons are the learned potential's, from a supercell of 2448 atoms. In each of 40 shells of Q, 0.25 1/Å thick, 100 vectors were drawn at random. The table gives S(Q, E) in thousandths of fm² per meV and atom, averaged over ranges of Q in 1/Å. Empty rows are skipped. Below the optical modes the scattering comes from few of the vectors, and is the least sure. Warming fills the low modes, but its thermal factor also weakens every one-phonon line, so the warm spectrum can lie under the cold one at high energies.

| Energy (meV) | 20 K, Q 0 to 2 | 20 K, Q 2 to 4 | 20 K, Q 4 to 6 | 20 K, Q 6 to 8 | 20 K, Q 8 to 10 | 300 K, Q 2 to 10 |
| --- | --- | --- | --- | --- | --- | --- |
| 0.0 to 0.9 | 0.8 | 0.1 | 0.3 | 4.6 | 7.1 | 27.9 |
| 0.9 to 1.8 | 0.2 | 3.6 | 2.6 | 28.1 | 11.5 | 83.8 |
| 1.8 to 2.7 | 0.2 | 1.5 | 6.3 | 18.1 | 9.6 | 55.5 |
| 2.7 to 3.6 | 0.4 | 3.2 | 12.5 | 18.2 | 21.8 | 67.9 |
| 3.6 to 4.5 | 0.4 | 3.2 | 7.4 | 15.4 | 20.5 | 46.0 |
| 4.5 to 5.4 | 0.7 | 4.6 | 15.2 | 26.3 | 52.1 | 77.9 |
| 5.4 to 6.3 | 1.9 | 15.0 | 41.5 | 80.8 | 128.3 | 171.4 |
| 6.3 to 7.3 | 1.4 | 11.4 | 27.0 | 55.0 | 89.2 | 110.4 |
| 7.3 to 8.2 | 1.6 | 10.7 | 29.8 | 60.0 | 95.1 | 110.2 |
| 8.2 to 9.1 | 1.5 | 11.9 | 29.0 | 56.7 | 79.2 | 95.7 |
| 9.1 to 10.0 | 1.4 | 10.2 | 25.5 | 52.3 | 83.7 | 87.3 |
| 10.0 to 10.9 | 1.9 | 11.3 | 25.5 | 58.6 | 80.3 | 89.5 |
| 10.9 to 11.8 | 2.2 | 11.8 | 26.6 | 61.3 | 91.4 | 92.1 |
| 11.8 to 12.7 | 2.6 | 15.1 | 34.5 | 66.9 | 106.9 | 98.7 |
| 12.7 to 13.6 | 3.4 | 16.6 | 43.7 | 76.8 | 120.0 | 104.5 |
| 13.6 to 14.5 | 4.5 | 23.3 | 64.4 | 113.8 | 170.0 | 139.9 |
| 14.5 to 15.4 | 4.2 | 21.3 | 53.4 | 100.5 | 153.6 | 123.5 |
| 15.4 to 16.3 | 3.8 | 19.0 | 56.0 | 96.3 | 152.7 | 120.6 |
| 16.3 to 17.2 | 2.7 | 16.7 | 44.0 | 81.4 | 131.1 | 98.4 |
| 17.2 to 18.1 | 1.1 | 14.3 | 35.9 | 64.5 | 101.4 | 76.0 |
| 18.1 to 19.0 | 0.9 | 12.9 | 34.1 | 58.7 | 90.1 | 67.2 |
| 19.0 to 20.0 | 0.8 | 11.2 | 29.8 | 58.2 | 82.3 | 60.9 |
| 20.0 to 20.9 | 0.8 | 9.8 | 25.4 | 50.9 | 77.7 | 53.5 |
| 20.9 to 21.8 | 0.9 | 10.5 | 29.6 | 54.6 | 82.1 | 56.7 |
| 21.8 to 22.7 | 1.3 | 10.8 | 28.5 | 48.7 | 78.5 | 52.0 |
| 22.7 to 23.6 | 1.4 | 10.8 | 30.1 | 53.3 | 81.1 | 53.3 |
| 23.6 to 24.5 | 1.2 | 9.9 | 25.1 | 44.2 | 73.6 | 45.5 |
| 24.5 to 25.4 | 1.1 | 7.4 | 19.6 | 38.3 | 55.6 | 35.4 |
| 25.4 to 26.3 | 1.4 | 8.9 | 24.0 | 44.4 | 68.5 | 41.8 |
| 26.3 to 27.2 | 0.7 | 6.5 | 19.0 | 32.4 | 50.9 | 30.7 |
| 27.2 to 28.1 | 0.5 | 5.0 | 13.6 | 23.1 | 39.7 | 22.7 |
| 28.1 to 29.0 | 0.6 | 5.2 | 14.2 | 24.2 | 39.0 | 22.9 |
| 29.0 to 29.9 | 1.0 | 7.1 | 17.4 | 35.6 | 53.2 | 30.8 |
| 29.9 to 30.8 | 1.1 | 7.0 | 18.0 | 32.5 | 52.5 | 29.4 |
| 30.8 to 31.7 | 1.4 | 7.6 | 20.4 | 36.6 | 52.2 | 30.8 |
| 31.7 to 32.7 | 0.8 | 4.0 | 10.2 | 17.3 | 27.5 | 15.2 |
| 32.7 to 33.6 | 1.5 | 8.3 | 20.2 | 38.3 | 55.5 | 31.1 |
| 33.6 to 34.5 | 0.7 | 4.1 | 10.3 | 18.7 | 27.0 | 15.5 |
| 34.5 to 35.4 | 0.1 | 0.7 | 2.0 | 3.3 | 5.7 | 3.0 |

These are the peaks of the mean spectrum at 20 K. A peak is a bin, 0.45 meV wide, that stands over three combined standard errors above the dip between it and any higher one. The search starts after the first bin that lies wholly above 0.1 THz, and at most the ten highest are listed.

| Energy (meV) | THz | S (fm² per meV and atom) | Standard error of S over ten batches of directions |
| --- | --- | --- | --- |
| 6.1 | 1.48 | 0.0870 | ±0.0032 |
| 9.3 | 2.25 | 0.0536 | ±0.0021 |
| 13.8 | 3.34 | 0.0931 | ±0.0019 |
| 15.2 | 3.67 | 0.0876 | ±0.0025 |
| 22.9 | 5.54 | 0.0450 | ±0.0014 |
| 26.1 | 6.31 | 0.0374 | ±0.0008 |
| 28.3 | 6.85 | 0.0234 | ±0.0010 |
| 29.7 | 7.18 | 0.0314 | ±0.0011 |
| 33.3 | 8.06 | 0.0360 | ±0.0006 |

### Limits

The bars cover the sampling alone. Incoherent scattering, absorption, scattering by several phonons and the modes' widths are left out, as is which Q and E an instrument can reach. For these phonons DFT's structure of ordering F3-62 was relaxed afresh in the learned potential, which changed it by 1.3% in volume and up to 1.31 Å in an atom's place. The phonons are those of the result, which can differ from the search's structure too. In the learned potential ordering F3-62 doesn't keep DFT's structure (Cm). Relaxed and then shaken, it falls by a further 3.5 meV per atom to a distorted one (Pmm2), and its phonons are those of that structure. For these phonons DFT's structure of ordering F3-1 was relaxed afresh in the learned potential, which changed it by 0.5% in volume and up to 1.33 Å in an atom's place. The phonons are those of the result, which can differ from the search's structure too.

Relaxed in the learned potential, ordering F3-62 of F3 has the same structure as ordering F2-92 of F2, with no atom over 0.01 Å from its counterpart. So these values are that one structure's, and can't tell those polymorphs apart.

Relaxed in the learned potential, ordering F3-1 of F3 has the same structure as ordering F2-1 of F2, with no atom over 0.01 Å from its counterpart. So these values are that one structure's, and can't tell those polymorphs apart.

## Powder patterns and thermal motion of polymorph F3

DFT here is VASP in r²SCAN+rVV10.

The phonons here are calculated in the learned interatomic potential that was used for the structure search.

A powder pattern is how a laboratory would recognise the phase. The lines' places follow from the cell by Bragg's law, λ = 2d sin θ, and their strengths from the structure factor F = Σ f·exp(−2π² g·U·g)·exp(2πi g·r), summed over the atoms. Here g is the reciprocal vector of length 1/d, r an atom's place, U its tensor of mean square displacements, and f its scattering strength. For X-rays f starts at the atomic number and falls with sin θ/λ, and for neutrons it's a fixed length, which doesn't grow with the atomic number. Both come from standard tables for neutral, natural atoms. The wavelength is set to λ = 1.5406 Å (copper Kα₁) throughout.

Polymorph F3 is an ensemble of orderings. Patterns were simulated for ordering F3-62 (Cm, 34 atoms) and ordering F3-1 (Cm, 34 atoms), which stand for 78% and 20% of its weight at 300 K, each for itself and for any uncalculated orderings that are assigned to it. The drawn pattern is their sum with those weights. Each is a periodic ordering, so disorder within a crystal isn't included.

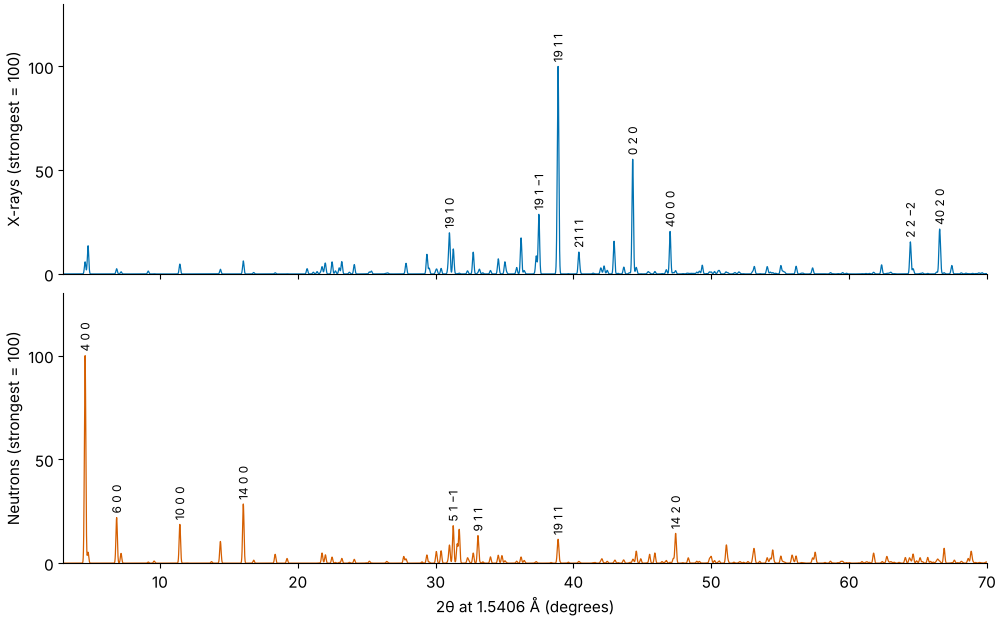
The calculated powder pattern of ordering F3-62 and ordering F3-1, added by their weights as separate crystallites, for X-rays (top) and neutrons (bottom). Lines are given a full width of 0.12°, and some strong peaks are labelled, in the conventional cell of ordering F3-62, by the reflection that adds the most at their top.

### Ordering F3-62

DFT's static cell, in Cm, has a = 77.182, b = 4.072 and c = 4.069 Å, with α = 90.0°, β = 93.0° and γ = 90.0°. The thermal strain comes from the learned potential's phonons in twelve strained cells. To first order it is the elastic compliance times Σ E·γ/V, where E is a mode's energy with its zero-point part, γ its Grüneisen tensor and V the volume. At 300 K that gives 0.21%, 0.36% and 0.39% along a, b and c. The cell then has a = 77.346, b = 4.086 and c = 4.085 Å, with α = 90.0°, β = 93.0° and γ = 90.0°, which is 1.0% larger in volume. The fractional coordinates are left as DFT's.

#### Thermal motion

An atom of mass m has U = Σ E·e·e*/(m·ω²), averaged over the mesh's wave vectors and summed over the branches, where E is a mode's energy with its zero-point part and e the atom's part of its eigenvector. These come from the learned potential's harmonic phonons, on a mesh of 16×16×2. A finite mesh misses a little of the longest waves' motion. At 300 K the distinct sites have the following, in Å², with B = 8π²U for the mean.

| Element and Wyckoff letter | x | y | z | Least U | Middle | Greatest | Mean U | B |
| --- | --- | --- | --- | --- | --- | --- | --- | --- |
| Ti a | 0.7831 | 0.5000 | 0.2831 | 0.0067 | 0.0072 | 0.0073 | 0.0071 | 0.56 |
| Ti a | 0.7060 | 0.0000 | 0.2072 | 0.0061 | 0.0061 | 0.0064 | 0.0062 | 0.49 |
| Zn a | 0.6819 | 0.0000 | 0.6834 | 0.0068 | 0.0081 | 0.0084 | 0.0078 | 0.61 |
| Zn a | 0.6076 | 0.5000 | 0.6099 | 0.0069 | 0.0084 | 0.0084 | 0.0079 | 0.62 |
| Ti a | 0.5834 | 0.0000 | 0.5862 | 0.0064 | 0.0064 | 0.0071 | 0.0066 | 0.52 |
| Ti a | 0.5043 | 0.5000 | 0.5085 | 0.0079 | 0.0094 | 0.0099 | 0.0090 | 0.71 |
| Ba a | 0.9578 | 0.5000 | 0.4630 | 0.0143 | 0.0144 | 0.0167 | 0.0151 | 1.19 |
| Ti a | 0.8347 | 0.5000 | 0.3339 | 0.0071 | 0.0074 | 0.0076 | 0.0074 | 0.58 |
| Zn a | 0.8086 | 0.0000 | 0.3081 | 0.0071 | 0.0071 | 0.0075 | 0.0072 | 0.57 |
| Zn a | 0.7576 | 0.0000 | 0.2582 | 0.0069 | 0.0069 | 0.0073 | 0.0070 | 0.55 |
| Ti a | 0.7318 | 0.5000 | 0.2327 | 0.0062 | 0.0067 | 0.0069 | 0.0066 | 0.52 |
| Ti a | 0.6576 | 0.5000 | 0.6594 | 0.0061 | 0.0061 | 0.0069 | 0.0064 | 0.50 |
| Ti a | 0.5570 | 0.5000 | 0.5604 | 0.0076 | 0.0077 | 0.0084 | 0.0079 | 0.62 |
| Ti a | 0.6320 | 0.0000 | 0.6340 | 0.0061 | 0.0061 | 0.0069 | 0.0064 | 0.50 |
| Ti a | 0.5299 | 0.0000 | 0.5337 | 0.0084 | 0.0084 | 0.0087 | 0.0085 | 0.67 |
| Zn a | 0.9808 | 0.0000 | 0.9853 | 0.0126 | 0.0156 | 0.0156 | 0.0146 | 1.15 |
| Ti a | 0.8598 | 0.0000 | 0.3585 | 0.0076 | 0.0088 | 0.0088 | 0.0084 | 0.66 |
| Ti a | 0.7831 | 0.0000 | 0.7832 | 0.0067 | 0.0071 | 0.0073 | 0.0071 | 0.56 |
| Ti a | 0.7063 | 0.5000 | 0.7074 | 0.0060 | 0.0060 | 0.0072 | 0.0064 | 0.50 |
| Zn a | 0.6819 | 0.5000 | 0.1833 | 0.0068 | 0.0081 | 0.0084 | 0.0078 | 0.61 |
| Zn a | 0.6076 | 0.0000 | 0.1099 | 0.0069 | 0.0084 | 0.0084 | 0.0079 | 0.62 |
| Ti a | 0.5833 | 0.5000 | 0.0862 | 0.0064 | 0.0064 | 0.0071 | 0.0066 | 0.52 |
| Ti a | 0.5043 | 0.0000 | 0.0085 | 0.0079 | 0.0094 | 0.0099 | 0.0090 | 0.71 |
| Ba a | 0.9058 | 0.5000 | 0.4037 | 0.0142 | 0.0142 | 0.0166 | 0.0150 | 1.18 |
| Ti a | 0.8345 | 0.0000 | 0.8336 | 0.0069 | 0.0074 | 0.0077 | 0.0073 | 0.58 |
| Ti a | 0.8077 | 0.5000 | 0.8072 | 0.0067 | 0.0074 | 0.0075 | 0.0072 | 0.57 |
| Ti a | 0.7585 | 0.5000 | 0.7590 | 0.0063 | 0.0072 | 0.0072 | 0.0069 | 0.55 |
| Ti a | 0.7318 | 0.0000 | 0.7327 | 0.0062 | 0.0067 | 0.0069 | 0.0066 | 0.52 |
| Ti a | 0.6577 | 0.0000 | 0.1594 | 0.0060 | 0.0060 | 0.0069 | 0.0063 | 0.50 |
| Ti a | 0.5570 | 0.0000 | 0.0604 | 0.0076 | 0.0077 | 0.0084 | 0.0079 | 0.62 |
| Ti a | 0.6320 | 0.5000 | 0.1340 | 0.0061 | 0.0061 | 0.0069 | 0.0064 | 0.50 |
| Ti a | 0.5302 | 0.5000 | 0.0340 | 0.0081 | 0.0081 | 0.0088 | 0.0083 | 0.66 |
| Zn a | 0.8833 | 0.0000 | 0.8817 | 0.0125 | 0.0151 | 0.0162 | 0.0146 | 1.15 |
| Ti a | 0.8594 | 0.5000 | 0.8582 | 0.0074 | 0.0086 | 0.0101 | 0.0087 | 0.69 |

| T (K) | Mean U of Ti | Mean U of Zn | Mean U of Ba |
| --- | --- | --- | --- |
| 0 | 0.0021 | 0.0021 | 0.0020 |
| 100 | 0.0031 | 0.0036 | 0.0053 |
| 200 | 0.0051 | 0.0064 | 0.0101 |
| 300 | 0.0073 | 0.0093 | 0.0151 |
| 400 | 0.0096 | 0.0123 | 0.0200 |
| 600 | 0.0142 | 0.0184 | 0.0300 |
| 900 | 0.0212 | 0.0275 | 0.0449 |

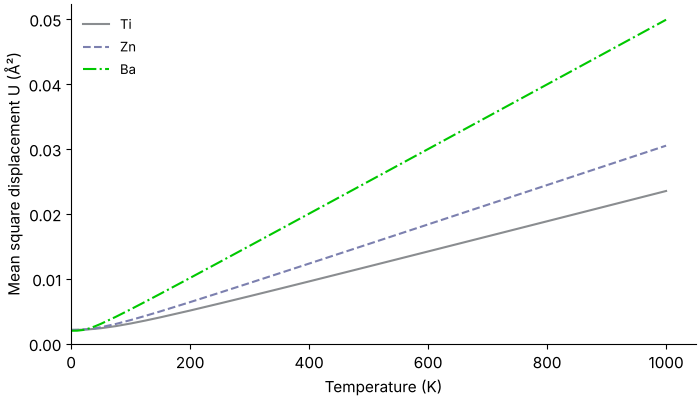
The harmonic mean square displacement along one direction in ordering F3-62, averaged over directions and over each element's atoms. What remains at 0 K is zero-point motion.

#### The strongest X-ray line, worked through

For 19 1 1, d = 2.3142 Å, so 2θ = 38.89° and sin θ/λ = 0.2161 per Å. Each element's sum is over its atoms in the calculated cell of 34, and holds their phases and thermal factors.

| Element | f (electrons) | Sum, real part | Imaginary part |
| --- | --- | --- | --- |
| Ti | 15.56 | −13.752 | −18.375 |
| Zn | 23.69 | −4.531 | −6.222 |
| Ba | 43.56 | 1.209 | 1.428 |

Adding f times each sum gives |F| = 458.2 electrons. The line's strength is |F|² times the number of equivalent reflections, 4, times the Lorentz and polarisation factor (1 + cos²2θ)/(sin²θ·cos θ) = 15.4. Neutrons have the same form without the factor 1 + cos²2θ.

#### Lines

From 2θ = 3.1° to 70°, 148 distinct reflections reach 1% of the strongest for X-rays or for neutrons. Reflections that overlap are listed apart.

| h k l | d (Å) | 2θ (°) | Equivalents | X-ray F (electrons) | X-ray strength (strongest = 100) | Neutron F (fm) | Neutron strength (strongest = 100) |
| --- | --- | --- | --- | --- | --- | --- | --- |
| 4 0 0 | 19.3106 | 4.57 | 2 | 25.9 | 13.1 | 34.5 | 100.0 |
| 6 0 0 | 12.8737 | 6.86 | 2 | 25.6 | 5.6 | 24.2 | 21.9 |
| 8 0 0 | 9.6553 | 9.15 | 2 | 25.4 | 3.1 | 5.1 | 0.5 |
| 10 0 0 | 7.7242 | 11.45 | 2 | 59.0 | 10.7 | 37.2 | 18.7 |
| 14 0 0 | 5.5173 | 16.05 | 2 | 95.4 | 14.1 | 64.1 | 28.5 |
| 16 0 0 | 4.8277 | 18.36 | 2 | 33.0 | 1.3 | 28.3 | 4.3 |
| 18 0 0 | 4.2912 | 20.68 | 2 | 78.8 | 5.7 | 1.1 | 0.0 |
| 1 1 0 | 4.0807 | 21.76 | 4 | 38.1 | 2.4 | 18.3 | 2.6 |
| 0 0 1 | 4.0793 | 21.77 | 2 | 56.9 | 2.7 | 17.4 | 1.2 |
| 2 0 −1 | 4.0789 | 21.77 | 2 | 57.2 | 2.7 | 17.4 | 1.2 |
| 3 1 0 | 4.0359 | 22.01 | 4 | 67.8 | 7.4 | 18.0 | 2.4 |
| 2 0 1 | 4.0350 | 22.01 | 2 | 40.1 | 1.3 | 14.2 | 0.8 |
| 4 0 −1 | 4.0338 | 22.02 | 2 | 40.7 | 1.3 | 14.3 | 0.8 |
| 5 1 0 | 3.9506 | 22.49 | 4 | 65.7 | 6.6 | 14.5 | 1.5 |
| 4 0 1 | 3.9501 | 22.49 | 2 | 64.4 | 3.2 | 14.1 | 0.7 |
| 6 0 −1 | 3.9482 | 22.50 | 2 | 65.4 | 3.3 | 13.9 | 0.7 |
| 20 0 0 | 3.8621 | 23.01 | 2 | 94.7 | 6.6 | 10.8 | 0.4 |
| 7 1 0 | 3.8321 | 23.19 | 4 | 62.2 | 5.6 | 3.3 | 0.1 |
| 6 0 1 | 3.8320 | 23.19 | 2 | 72.8 | 3.8 | 18.2 | 1.1 |
| 8 0 −1 | 3.8296 | 23.21 | 2 | 75.0 | 4.1 | 18.1 | 1.1 |
| 8 0 1 | 3.6898 | 24.10 | 2 | 55.2 | 2.0 | 10.1 | 0.3 |
| 9 1 0 | 3.6896 | 24.10 | 4 | 57.9 | 4.5 | 12.9 | 1.1 |
| 10 0 −1 | 3.6870 | 24.12 | 2 | 59.0 | 2.3 | 10.5 | 0.3 |
| 22 0 0 | 3.5110 | 25.35 | 2 | 72.1 | 3.1 | 4.3 | 0.1 |
| 24 0 0 | 3.2184 | 27.70 | 2 | 22.1 | 0.2 | 36.5 | 3.2 |
| 14 0 1 | 3.2017 | 27.84 | 2 | 70.8 | 2.5 | 15.0 | 0.5 |
| 15 1 0 | 3.2011 | 27.85 | 4 | 65.2 | 4.2 | 13.5 | 0.9 |
| 16 0 −1 | 3.1987 | 27.87 | 2 | 66.5 | 2.2 | 14.8 | 0.5 |
| 16 0 1 | 3.0392 | 29.36 | 2 | 93.7 | 3.8 | 3.3 | 0.0 |
| 17 1 0 | 3.0385 | 29.37 | 4 | 126.7 | 14.1 | 30.1 | 3.9 |
| 18 0 −1 | 3.0363 | 29.39 | 2 | 90.3 | 3.6 | 3.3 | 0.0 |
| 26 0 0 | 2.9709 | 30.06 | 2 | 72.4 | 2.2 | 50.7 | 5.3 |
| 1 1 −1 | 2.8890 | 30.93 | 4 | 88.8 | 6.2 | 9.5 | 0.4 |
| 18 0 1 | 2.8829 | 31.00 | 2 | 143.2 | 8.0 | 32.0 | 2.0 |
| 19 1 0 | 2.8822 | 31.00 | 4 | 126.6 | 12.5 | 19.2 | 1.4 |
| 1 1 1 | 2.8811 | 31.02 | 4 | 97.8 | 7.5 | 21.0 | 1.7 |
| 3 1 −1 | 2.8808 | 31.02 | 4 | 99.0 | 7.6 | 21.0 | 1.7 |
| 20 0 −1 | 2.8801 | 31.03 | 2 | 142.0 | 7.9 | 31.7 | 1.9 |
| 3 1 1 | 2.8575 | 31.28 | 4 | 115.7 | 10.2 | 47.2 | 8.5 |
| 5 1 −1 | 2.8569 | 31.28 | 4 | 118.9 | 10.8 | 48.4 | 8.9 |
| 5 1 1 | 2.8193 | 31.71 | 4 | 22.3 | 0.4 | 47.2 | 8.3 |
| 7 1 −1 | 2.8185 | 31.72 | 4 | 26.1 | 0.5 | 46.1 | 7.9 |
| 7 1 1 | 2.7683 | 32.31 | 4 | 46.1 | 1.5 | 18.4 | 1.2 |
| 9 1 −1 | 2.7673 | 32.33 | 4 | 50.9 | 1.9 | 19.1 | 1.3 |
| 20 0 1 | 2.7347 | 32.72 | 2 | 141.1 | 6.9 | 34.9 | 2.1 |
| 21 1 0 | 2.7339 | 32.73 | 4 | 121.6 | 10.3 | 14.8 | 0.8 |
| 22 0 −1 | 2.7321 | 32.75 | 2 | 142.6 | 7.1 | 35.2 | 2.2 |
| 9 1 1 | 2.7065 | 33.07 | 4 | 31.1 | 0.7 | 44.2 | 6.7 |
| 11 1 −1 | 2.7053 | 33.09 | 4 | 26.5 | 0.5 | 43.8 | 6.6 |
| 11 1 1 | 2.6364 | 33.98 | 4 | 56.3 | 2.0 | 12.1 | 0.5 |
| 13 1 −1 | 2.6351 | 33.99 | 4 | 51.4 | 1.7 | 12.4 | 0.5 |
| 22 0 1 | 2.5954 | 34.53 | 2 | 92.1 | 2.6 | 7.4 | 0.1 |
| 23 1 0 | 2.5947 | 34.54 | 4 | 112.3 | 7.8 | 31.0 | 3.1 |
| 24 0 −1 | 2.5930 | 34.56 | 2 | 95.8 | 2.8 | 7.8 | 0.1 |
| 30 0 0 | 2.5747 | 34.82 | 2 | 12.9 | 0.1 | 48.2 | 3.6 |
| 13 1 1 | 2.5601 | 35.02 | 4 | 106.8 | 6.8 | 13.6 | 0.6 |
| 15 1 −1 | 2.5587 | 35.04 | 4 | 102.7 | 6.3 | 13.5 | 0.6 |
| 15 1 1 | 2.4798 | 36.19 | 4 | 189.1 | 19.9 | 22.7 | 1.5 |
| 17 1 −1 | 2.4783 | 36.22 | 4 | 189.1 | 19.9 | 22.8 | 1.5 |
| 25 1 0 | 2.4646 | 36.43 | 4 | 59.1 | 1.9 | 15.9 | 0.7 |
| 17 1 1 | 2.3973 | 37.49 | 4 | 249.4 | 32.1 | 2.2 | 0.0 |
| 19 1 −1 | 2.3958 | 37.51 | 4 | 257.4 | 34.2 | 2.9 | 0.0 |
| 19 1 1 | 2.3142 | 38.89 | 4 | 458.2 | 100.0 | 44.7 | 5.1 |
| 21 1 −1 | 2.3127 | 38.91 | 4 | 456.0 | 98.9 | 44.5 | 5.1 |
| 21 1 1 | 2.2316 | 40.38 | 4 | 164.3 | 11.8 | 8.2 | 0.2 |
| 23 1 −1 | 2.2302 | 40.41 | 4 | 158.9 | 11.0 | 9.0 | 0.2 |
| 23 1 1 | 2.1507 | 41.98 | 4 | 90.9 | 3.3 | 14.0 | 0.4 |
| 25 1 −1 | 2.1492 | 42.01 | 4 | 90.4 | 3.3 | 13.6 | 0.4 |
| 36 0 0 | 2.1456 | 42.08 | 2 | 66.7 | 0.9 | 41.2 | 1.9 |
| 31 1 0 | 2.1275 | 42.46 | 4 | 77.3 | 2.3 | 16.7 | 0.6 |
| 25 1 1 | 2.0719 | 43.65 | 4 | 91.6 | 3.1 | 15.7 | 0.5 |
| 27 1 −1 | 2.0705 | 43.68 | 4 | 93.5 | 3.2 | 15.6 | 0.5 |
| 0 2 0 | 2.0432 | 44.30 | 2 | 592.9 | 62.6 | 26.9 | 0.7 |
| 2 0 −2 | 2.0424 | 44.31 | 2 | 592.6 | 62.5 | 26.9 | 0.7 |
| 38 0 0 | 2.0327 | 44.54 | 2 | 123.8 | 2.7 | 26.3 | 0.7 |
| 4 2 0 | 2.0319 | 44.56 | 4 | 14.0 | 0.1 | 32.7 | 2.2 |
| 32 0 1 | 2.0317 | 44.56 | 2 | 95.6 | 1.6 | 21.4 | 0.5 |
| 2 0 2 | 2.0313 | 44.57 | 2 | 17.2 | 0.1 | 32.6 | 1.1 |
| 33 1 0 | 2.0311 | 44.57 | 4 | 71.5 | 1.8 | 7.9 | 0.1 |
| 6 0 −2 | 2.0309 | 44.58 | 2 | 12.0 | 0.0 | 32.9 | 1.1 |
| 34 0 −1 | 2.0301 | 44.60 | 2 | 93.8 | 1.5 | 21.4 | 0.5 |
| 6 2 0 | 2.0180 | 44.88 | 4 | 16.3 | 0.1 | 23.3 | 1.1 |
| 27 1 1 | 1.9959 | 45.41 | 4 | 58.7 | 1.2 | 4.5 | 0.0 |
| 29 1 −1 | 1.9945 | 45.44 | 4 | 62.2 | 1.3 | 4.8 | 0.0 |
| 10 2 0 | 1.9753 | 45.91 | 4 | 46.8 | 0.7 | 35.4 | 2.4 |
| 8 0 2 | 1.9750 | 45.91 | 2 | 49.1 | 0.4 | 36.1 | 1.2 |
| 12 0 −2 | 1.9741 | 45.93 | 2 | 44.7 | 0.3 | 34.8 | 1.2 |
| 34 0 1 | 1.9424 | 46.73 | 2 | 81.2 | 1.0 | 18.2 | 0.3 |
| 35 1 0 | 1.9419 | 46.74 | 4 | 72.6 | 1.7 | 13.9 | 0.4 |
| 36 0 −1 | 1.9409 | 46.77 | 2 | 81.2 | 1.0 | 18.5 | 0.3 |
| 40 0 0 | 1.9311 | 47.02 | 2 | 543.3 | 45.9 | 21.8 | 0.4 |
| 29 1 1 | 1.9228 | 47.23 | 4 | 48.9 | 0.7 | 25.3 | 1.2 |
| 31 1 −1 | 1.9216 | 47.27 | 4 | 52.8 | 0.9 | 25.4 | 1.2 |
| 14 2 0 | 1.9161 | 47.41 | 4 | 77.6 | 1.8 | 61.5 | 6.8 |
| 12 0 2 | 1.9160 | 47.41 | 2 | 79.3 | 1.0 | 61.2 | 3.4 |
| 16 0 −2 | 1.9148 | 47.44 | 2 | 76.0 | 0.9 | 61.8 | 3.5 |
| 16 2 0 | 1.8817 | 48.33 | 4 | 21.4 | 0.1 | 27.6 | 1.3 |
| 37 1 0 | 1.8591 | 48.95 | 4 | 74.8 | 1.6 | 21.1 | 0.8 |
| 31 1 1 | 1.8530 | 49.13 | 4 | 68.2 | 1.3 | 14.6 | 0.4 |
| 33 1 −1 | 1.8518 | 49.16 | 4 | 63.9 | 1.1 | 14.5 | 0.4 |
| 20 2 0 | 1.8061 | 50.49 | 4 | 73.1 | 1.4 | 10.7 | 0.2 |
| 33 1 1 | 1.7864 | 51.09 | 4 | 24.0 | 0.1 | 51.5 | 4.2 |
| 35 1 −1 | 1.7853 | 51.12 | 4 | 20.6 | 0.1 | 52.3 | 4.4 |
| 24 2 0 | 1.7250 | 53.04 | 4 | 15.1 | 0.1 | 35.3 | 1.9 |
| 35 1 1 | 1.7231 | 53.11 | 4 | 113.7 | 3.0 | 39.9 | 2.4 |
| 37 1 −1 | 1.7220 | 53.14 | 4 | 111.5 | 2.9 | 38.8 | 2.2 |
| 16 2 1 | 1.6957 | 54.04 | 4 | 70.7 | 1.1 | 3.4 | 0.0 |
| 15 1 2 | 1.6956 | 54.04 | 4 | 101.6 | 2.3 | 29.0 | 1.2 |
| 18 2 −1 | 1.6952 | 54.05 | 4 | 68.1 | 1.0 | 3.4 | 0.0 |
| 19 1 −2 | 1.6946 | 54.07 | 4 | 96.8 | 2.1 | 28.2 | 1.2 |
| 24 0 2 | 1.6838 | 54.45 | 2 | 57.3 | 0.4 | 49.2 | 1.7 |
| 26 2 0 | 1.6835 | 54.46 | 4 | 59.4 | 0.8 | 48.8 | 3.4 |
| 28 0 −2 | 1.6823 | 54.50 | 2 | 61.5 | 0.4 | 48.4 | 1.7 |
| 18 2 1 | 1.6670 | 55.04 | 4 | 111.6 | 2.7 | 30.4 | 1.3 |
| 17 1 2 | 1.6670 | 55.05 | 4 | 97.7 | 2.1 | 18.0 | 0.5 |
| 20 2 −1 | 1.6665 | 55.06 | 4 | 110.6 | 2.7 | 30.0 | 1.3 |
| 21 1 −2 | 1.6659 | 55.08 | 4 | 96.7 | 2.0 | 18.3 | 0.5 |
| 37 1 1 | 1.6630 | 55.19 | 4 | 83.5 | 1.5 | 17.4 | 0.4 |
| 39 1 −1 | 1.6619 | 55.23 | 4 | 83.3 | 1.5 | 17.2 | 0.4 |
| 20 2 1 | 1.6368 | 56.15 | 4 | 110.7 | 2.5 | 33.1 | 1.5 |
| 19 1 2 | 1.6368 | 56.15 | 4 | 92.3 | 1.8 | 14.1 | 0.3 |
| 22 2 −1 | 1.6363 | 56.17 | 4 | 111.9 | 2.6 | 33.3 | 1.5 |
| 23 1 −2 | 1.6357 | 56.19 | 4 | 94.2 | 1.8 | 13.7 | 0.3 |
| 21 1 2 | 1.6054 | 57.35 | 4 | 86.4 | 1.5 | 29.1 | 1.1 |
| 24 2 −1 | 1.6049 | 57.37 | 4 | 73.7 | 1.1 | 7.4 | 0.1 |
| 25 1 −2 | 1.6043 | 57.39 | 4 | 91.6 | 1.7 | 29.8 | 1.2 |
| 28 0 2 | 1.6009 | 57.52 | 2 | 11.2 | 0.0 | 45.9 | 1.4 |
| 30 2 0 | 1.6005 | 57.54 | 4 | 8.7 | 0.0 | 46.1 | 2.8 |
| 32 0 −2 | 1.5994 | 57.58 | 2 | 6.1 | 0.0 | 46.4 | 1.4 |
| 43 1 1 | 1.5007 | 61.77 | 4 | 74.8 | 0.9 | 46.7 | 2.6 |
| 45 1 −1 | 1.4998 | 61.81 | 4 | 77.7 | 1.0 | 47.6 | 2.7 |
| 36 2 0 | 1.4797 | 62.74 | 4 | 50.7 | 0.4 | 39.4 | 1.8 |
| 45 1 1 | 1.4522 | 64.07 | 4 | 15.6 | 0.0 | 36.7 | 1.5 |
| 47 1 −1 | 1.4514 | 64.11 | 4 | 14.1 | 0.0 | 35.7 | 1.4 |
| 2 2 −2 | 1.4445 | 64.45 | 4 | 473.2 | 34.2 | 26.9 | 0.8 |
| 38 2 0 | 1.4411 | 64.62 | 4 | 99.0 | 1.5 | 25.0 | 0.7 |
| 2 2 2 | 1.4405 | 64.65 | 4 | 12.9 | 0.0 | 31.0 | 1.1 |
| 6 2 −2 | 1.4404 | 64.66 | 4 | 9.7 | 0.0 | 31.2 | 1.1 |
| 54 0 0 | 1.4304 | 65.17 | 2 | 86.4 | 0.6 | 66.4 | 2.4 |
| 8 2 2 | 1.4201 | 65.70 | 4 | 39.9 | 0.2 | 34.4 | 1.3 |
| 12 2 −2 | 1.4197 | 65.72 | 4 | 36.3 | 0.2 | 33.3 | 1.2 |
| 38 0 2 | 1.4039 | 66.56 | 2 | 438.6 | 13.7 | 22.3 | 0.3 |
| 40 2 0 | 1.4035 | 66.58 | 4 | 437.0 | 27.2 | 21.9 | 0.5 |
| 42 0 −2 | 1.4025 | 66.63 | 2 | 435.1 | 13.5 | 21.4 | 0.2 |
| 12 2 2 | 1.3976 | 66.89 | 4 | 66.2 | 0.6 | 58.7 | 3.6 |
| 16 2 −2 | 1.3972 | 66.92 | 4 | 63.5 | 0.6 | 59.3 | 3.7 |
| 49 1 1 | 1.3627 | 68.84 | 4 | 17.0 | 0.0 | 53.9 | 2.9 |
| 51 1 −1 | 1.3620 | 68.89 | 4 | 14.6 | 0.0 | 53.1 | 2.9 |

### Ordering F3-1

DFT's static cell, in Cm, has a = 5.927, b = 5.927 and c = 36.953 Å, with α = 90.0°, β = 94.6° and γ = 90.0°. The thermal strain comes from the learned potential's phonons in twelve strained cells. To first order it is the elastic compliance times Σ E·γ/V, where E is a mode's energy with its zero-point part, γ its Grüneisen tensor and V the volume. At 300 K that gives 0.40%, 0.40% and 0.18% along a, b and c. The cell then has a = 5.951, b = 5.951 and c = 37.020 Å, with α = 90.0°, β = 94.6° and γ = 90.0°, which is 1.0% larger in volume. The fractional coordinates are left as DFT's.

#### Thermal motion

An atom of mass m has U = Σ E·e·e*/(m·ω²), averaged over the mesh's wave vectors and summed over the branches, where E is a mode's energy with its zero-point part and e the atom's part of its eigenvector. These come from the learned potential's harmonic phonons, on a mesh of 16×16×2. A finite mesh misses a little of the longest waves' motion. At 300 K the distinct sites have the following, in Å², with B = 8π²U for the mean.

| Element and Wyckoff letter | x | y | z | Least U | Middle | Greatest | Mean U | B |
| --- | --- | --- | --- | --- | --- | --- | --- | --- |
| Ti a | 0.2829 | 0.0000 | 0.5696 | 0.0063 | 0.0063 | 0.0074 | 0.0067 | 0.53 |
| Ti b | 0.4601 | 0.2501 | 0.4230 | 0.0064 | 0.0064 | 0.0071 | 0.0066 | 0.52 |
| Ti a | 0.6843 | 0.0000 | 0.3707 | 0.0076 | 0.0076 | 0.0079 | 0.0077 | 0.61 |
| Ti b | 0.3545 | 0.7505 | 0.2090 | 0.0077 | 0.0078 | 0.0081 | 0.0078 | 0.62 |
| Ti a | 0.5788 | 0.0000 | 0.1569 | 0.0066 | 0.0066 | 0.0073 | 0.0068 | 0.54 |
| Ti b | 0.2566 | 0.7504 | 0.0110 | 0.0074 | 0.0084 | 0.0100 | 0.0086 | 0.68 |
| Ti a | 0.3304 | 0.0000 | 0.6652 | 0.0068 | 0.0068 | 0.0079 | 0.0072 | 0.57 |
| Ti b | 0.5078 | 0.2501 | 0.5191 | 0.0062 | 0.0062 | 0.0073 | 0.0066 | 0.52 |
| Ti b | 0.4076 | 0.7503 | 0.3166 | 0.0078 | 0.0082 | 0.0082 | 0.0081 | 0.64 |
| Ti a | 0.6313 | 0.0000 | 0.2632 | 0.0078 | 0.0082 | 0.0082 | 0.0081 | 0.64 |
| Ti a | 0.5315 | 0.0000 | 0.0612 | 0.0068 | 0.0068 | 0.0079 | 0.0072 | 0.57 |
| Ti b | 0.6052 | 0.2499 | 0.7155 | 0.0074 | 0.0084 | 0.0101 | 0.0086 | 0.68 |
| Ti a | 0.7829 | 0.0000 | 0.5696 | 0.0063 | 0.0063 | 0.0074 | 0.0067 | 0.53 |
| Ti a | 0.1843 | 0.0000 | 0.3707 | 0.0076 | 0.0076 | 0.0079 | 0.0077 | 0.61 |
| Ti a | 0.0788 | 0.0000 | 0.1569 | 0.0066 | 0.0066 | 0.0072 | 0.0068 | 0.54 |
| Ti a | 0.8304 | 0.0000 | 0.6652 | 0.0067 | 0.0067 | 0.0081 | 0.0072 | 0.57 |
| Ti a | 0.1313 | 0.0000 | 0.2633 | 0.0078 | 0.0082 | 0.0082 | 0.0081 | 0.64 |
| Ti a | 0.0314 | 0.0000 | 0.0612 | 0.0067 | 0.0067 | 0.0081 | 0.0072 | 0.57 |
| Zn b | 0.5568 | 0.2500 | 0.6174 | 0.0081 | 0.0088 | 0.0088 | 0.0086 | 0.68 |
| Zn a | 0.2338 | 0.0000 | 0.4708 | 0.0076 | 0.0086 | 0.0086 | 0.0083 | 0.65 |
| Zn b | 0.3052 | 0.7506 | 0.1093 | 0.0080 | 0.0089 | 0.0089 | 0.0086 | 0.68 |
| Zn a | 0.9831 | 0.0000 | 0.9637 | 0.0137 | 0.0149 | 0.0149 | 0.0145 | 1.14 |
| Zn a | 0.7338 | 0.0000 | 0.4708 | 0.0077 | 0.0086 | 0.0086 | 0.0083 | 0.65 |
| Zn a | 0.8785 | 0.0000 | 0.7627 | 0.0137 | 0.0148 | 0.0148 | 0.0145 | 1.14 |
| Ba a | 0.4604 | 0.0000 | 0.9182 | 0.0141 | 0.0141 | 0.0168 | 0.0150 | 1.18 |
| Ba a | 0.4012 | 0.0000 | 0.8082 | 0.0140 | 0.0141 | 0.0168 | 0.0150 | 1.18 |

| T (K) | Mean U of Ti | Mean U of Zn | Mean U of Ba |
| --- | --- | --- | --- |
| 0 | 0.0021 | 0.0022 | 0.0020 |
| 100 | 0.0032 | 0.0038 | 0.0052 |
| 200 | 0.0052 | 0.0068 | 0.0101 |
| 300 | 0.0075 | 0.0100 | 0.0150 |
| 400 | 0.0098 | 0.0132 | 0.0199 |
| 600 | 0.0146 | 0.0196 | 0.0298 |
| 900 | 0.0218 | 0.0294 | 0.0446 |

#### The strongest X-ray line, worked through

For 2 2 −1, d = 2.1040 Å, so 2θ = 42.95° and sin θ/λ = 0.2376 per Å. Each element's sum is over its atoms in the calculated cell of 34, and holds their phases and thermal factors.

| Element | f (electrons) | Sum, real part | Imaginary part |
| --- | --- | --- | --- |
| Ti | 14.93 | 23.237 | −0.231 |
| Zn | 22.92 | 7.640 | −0.091 |
| Ba | 42.21 | 1.878 | −0.019 |

Adding f times each sum gives |F| = 601.2 electrons. The line's strength is |F|² times the number of equivalent reflections, 4, times the Lorentz and polarisation factor (1 + cos²2θ)/(sin²θ·cos θ) = 12.3. Neutrons have the same form without the factor 1 + cos²2θ.

#### Lines

From 2θ = 3.1° to 70°, 168 distinct reflections reach 1% of the strongest for X-rays or for neutrons. These are the 150 strongest. Reflections that overlap are listed apart.

| h k l | d (Å) | 2θ (°) | Equivalents | X-ray F (electrons) | X-ray strength (strongest = 100) | Neutron F (fm) | Neutron strength (strongest = 100) |
| --- | --- | --- | --- | --- | --- | --- | --- |
| 0 0 2 | 18.4514 | 4.79 | 2 | 81.9 | 86.3 | 16.4 | 50.4 |
| 0 0 3 | 12.3009 | 7.18 | 2 | 34.4 | 6.7 | 23.2 | 45.0 |
| 0 0 4 | 9.2257 | 9.58 | 2 | 13.7 | 0.6 | 14.3 | 9.6 |
| 0 0 6 | 6.1505 | 14.39 | 2 | 101.2 | 14.3 | 68.9 | 100.0 |
| 0 0 7 | 5.2718 | 16.80 | 2 | 65.6 | 4.4 | 29.8 | 13.7 |
| 0 0 8 | 4.6128 | 19.23 | 2 | 26.2 | 0.5 | 42.4 | 21.4 |
| 1 1 0 | 4.2012 | 21.13 | 4 | 46.1 | 2.7 | 0.8 | 0.0 |
| 1 1 −1 | 4.2009 | 21.13 | 4 | 45.4 | 2.6 | 0.8 | 0.0 |
| 1 1 1 | 4.1481 | 21.40 | 4 | 54.0 | 3.6 | 2.2 | 0.1 |
| 1 1 −2 | 4.1473 | 21.41 | 4 | 53.7 | 3.6 | 2.1 | 0.1 |
| 0 0 9 | 4.1003 | 21.66 | 2 | 84.9 | 4.4 | 7.1 | 0.5 |
| 1 1 2 | 4.0474 | 21.94 | 4 | 63.3 | 4.7 | 6.6 | 0.8 |
| 1 1 −3 | 4.0460 | 21.95 | 4 | 64.0 | 4.8 | 6.6 | 0.8 |
| 1 1 3 | 3.9090 | 22.73 | 4 | 65.0 | 4.6 | 10.1 | 1.8 |
| 1 1 −4 | 3.9073 | 22.74 | 4 | 66.4 | 4.8 | 10.2 | 1.8 |
| 1 1 4 | 3.7448 | 23.74 | 4 | 50.4 | 2.5 | 10.8 | 1.8 |
| 1 1 −5 | 3.7429 | 23.75 | 4 | 52.5 | 2.7 | 10.8 | 1.9 |
| 0 0 10 | 3.6903 | 24.10 | 2 | 92.0 | 4.1 | 13.1 | 1.3 |
| 0 0 11 | 3.3548 | 26.55 | 2 | 79.9 | 2.5 | 19.4 | 2.4 |
| 1 1 7 | 3.1989 | 27.87 | 4 | 81.0 | 4.7 | 8.9 | 0.9 |
| 1 1 −8 | 3.1970 | 27.88 | 4 | 78.1 | 4.3 | 8.4 | 0.8 |
| 0 0 12 | 3.0752 | 29.01 | 2 | 22.0 | 0.2 | 33.4 | 6.0 |
| 1 1 8 | 3.0225 | 29.53 | 4 | 119.4 | 9.0 | 16.4 | 2.8 |
| 1 1 −9 | 3.0206 | 29.55 | 4 | 118.2 | 8.8 | 16.2 | 2.7 |
| 0 2 0 | 2.9755 | 30.01 | 2 | 90.0 | 2.5 | 9.7 | 0.5 |
| 2 0 −1 | 2.9754 | 30.01 | 2 | 89.9 | 2.5 | 9.7 | 0.5 |
| 2 0 0 | 2.9660 | 30.11 | 2 | 86.9 | 2.3 | 13.8 | 1.0 |
| 0 2 1 | 2.9659 | 30.11 | 4 | 87.5 | 4.6 | 13.8 | 1.9 |
| 2 0 −2 | 2.9655 | 30.11 | 2 | 88.1 | 2.3 | 13.9 | 1.0 |
| 2 0 1 | 2.9378 | 30.40 | 2 | 118.3 | 4.1 | 53.4 | 14.1 |
| 0 2 2 | 2.9376 | 30.40 | 4 | 120.0 | 8.5 | 53.8 | 28.5 |
| 2 0 −3 | 2.9370 | 30.41 | 2 | 121.6 | 4.4 | 54.1 | 14.5 |
| 2 0 2 | 2.8926 | 30.89 | 2 | 61.7 | 1.1 | 17.3 | 1.4 |
| 0 2 3 | 2.8921 | 30.89 | 4 | 64.8 | 2.4 | 17.8 | 3.0 |
| 2 0 −4 | 2.8914 | 30.90 | 2 | 67.8 | 1.3 | 18.3 | 1.6 |
| 1 1 9 | 2.8551 | 31.30 | 4 | 134.7 | 10.1 | 20.2 | 3.8 |
| 1 1 −10 | 2.8534 | 31.32 | 4 | 135.3 | 10.1 | 20.1 | 3.8 |
| 0 0 13 | 2.8387 | 31.49 | 2 | 8.6 | 0.0 | 20.7 | 2.0 |
| 2 0 3 | 2.8325 | 31.56 | 2 | 27.6 | 0.2 | 69.1 | 22.0 |
| 0 2 4 | 2.8319 | 31.57 | 4 | 24.6 | 0.3 | 68.7 | 43.4 |
| 2 0 −5 | 2.8310 | 31.58 | 2 | 21.7 | 0.1 | 68.3 | 21.4 |
| 1 1 10 | 2.6983 | 33.17 | 4 | 121.5 | 7.2 | 18.8 | 3.0 |
| 1 1 −11 | 2.6966 | 33.20 | 4 | 122.4 | 7.3 | 19.0 | 3.0 |
| 2 0 5 | 2.6793 | 33.42 | 2 | 63.3 | 1.0 | 19.2 | 1.5 |
| 0 2 6 | 2.6785 | 33.43 | 4 | 60.7 | 1.8 | 19.3 | 3.1 |
| 2 0 −7 | 2.6775 | 33.44 | 2 | 58.0 | 0.8 | 19.3 | 1.5 |
| 0 0 14 | 2.6359 | 33.98 | 2 | 23.1 | 0.1 | 70.1 | 19.7 |
| 2 0 6 | 2.5921 | 34.58 | 2 | 122.0 | 3.3 | 22.5 | 2.0 |
| 0 2 7 | 2.5913 | 34.59 | 4 | 120.5 | 6.5 | 22.6 | 4.0 |
| 2 0 −8 | 2.5902 | 34.60 | 2 | 119.1 | 3.2 | 22.6 | 2.0 |
| 1 1 11 | 2.5524 | 35.13 | 4 | 82.6 | 2.9 | 12.4 | 1.2 |
| 1 1 −12 | 2.5509 | 35.15 | 4 | 84.8 | 3.1 | 12.8 | 1.2 |
| 2 0 7 | 2.5014 | 35.87 | 2 | 156.4 | 5.0 | 25.4 | 2.3 |
| 0 2 8 | 2.5004 | 35.89 | 4 | 156.4 | 10.1 | 25.3 | 4.7 |
| 2 0 −9 | 2.4994 | 35.90 | 2 | 156.3 | 5.0 | 25.3 | 2.3 |
| 0 0 15 | 2.4602 | 36.49 | 2 | 36.0 | 0.3 | 20.7 | 1.5 |
| 2 0 8 | 2.4092 | 37.29 | 2 | 266.9 | 13.5 | 22.1 | 1.7 |
| 0 2 9 | 2.4082 | 37.31 | 4 | 272.6 | 28.1 | 22.3 | 3.4 |
| 2 0 −10 | 2.4071 | 37.33 | 2 | 278.1 | 14.6 | 22.5 | 1.7 |
| 2 0 9 | 2.3173 | 38.83 | 2 | 447.8 | 34.7 | 43.6 | 6.0 |
| 0 2 10 | 2.3163 | 38.85 | 4 | 445.6 | 68.7 | 43.6 | 11.9 |
| 2 0 −11 | 2.3153 | 38.87 | 2 | 443.2 | 34.0 | 43.5 | 5.9 |
| 0 0 16 | 2.3064 | 39.02 | 2 | 39.7 | 0.3 | 38.3 | 4.6 |
| 0 2 11 | 2.2261 | 40.49 | 4 | 85.8 | 2.3 | 12.1 | 0.9 |
| 0 0 17 | 2.1708 | 41.57 | 2 | 47.1 | 0.3 | 34.2 | 3.3 |
| 2 0 11 | 2.1393 | 42.21 | 2 | 210.5 | 6.4 | 12.3 | 0.4 |
| 0 2 12 | 2.1384 | 42.23 | 4 | 210.1 | 12.7 | 12.5 | 0.8 |
| 2 0 −13 | 2.1374 | 42.25 | 2 | 209.7 | 6.3 | 12.6 | 0.4 |
| 2 2 −1 | 2.1040 | 42.95 | 4 | 601.2 | 100.0 | 27.0 | 3.8 |
| 2 2 0 | 2.1006 | 43.02 | 4 | 34.4 | 0.3 | 34.6 | 6.3 |
| 2 2 −2 | 2.1005 | 43.03 | 4 | 23.7 | 0.2 | 34.3 | 6.2 |
| 2 2 2 | 2.0741 | 43.60 | 4 | 25.0 | 0.2 | 22.1 | 2.5 |
| 2 2 −4 | 2.0736 | 43.61 | 4 | 22.7 | 0.1 | 22.4 | 2.6 |
| 1 1 15 | 2.0727 | 43.63 | 4 | 87.7 | 2.1 | 15.6 | 1.2 |
| 1 1 −16 | 2.0716 | 43.66 | 4 | 86.4 | 2.0 | 15.6 | 1.2 |
| 0 2 13 | 2.0539 | 44.05 | 4 | 80.5 | 1.7 | 11.1 | 0.6 |
| 0 0 18 | 2.0502 | 44.14 | 2 | 80.4 | 0.8 | 25.6 | 1.6 |
| 2 2 5 | 1.9911 | 45.52 | 4 | 84.0 | 1.7 | 66.4 | 20.9 |
| 2 2 −7 | 1.9903 | 45.54 | 4 | 81.8 | 1.6 | 65.8 | 20.5 |
| 1 1 16 | 1.9754 | 45.90 | 4 | 86.3 | 1.8 | 13.6 | 0.9 |
| 1 1 −17 | 1.9744 | 45.93 | 4 | 86.1 | 1.8 | 13.7 | 0.9 |
| 2 2 6 | 1.9545 | 46.42 | 4 | 51.9 | 0.6 | 27.8 | 3.5 |
| 2 2 −8 | 1.9537 | 46.44 | 4 | 51.7 | 0.6 | 29.2 | 3.9 |
| 0 0 19 | 1.9423 | 46.73 | 2 | 160.2 | 2.9 | 38.1 | 3.3 |
| 2 2 7 | 1.9147 | 47.45 | 4 | 17.7 | 0.1 | 41.4 | 7.6 |
| 2 2 −9 | 1.9138 | 47.47 | 4 | 16.8 | 0.1 | 40.8 | 7.3 |
| 0 0 20 | 1.8451 | 49.35 | 2 | 464.2 | 21.8 | 21.4 | 0.9 |
| 2 0 15 | 1.8237 | 49.97 | 2 | 24.9 | 0.1 | 43.2 | 3.8 |
| 0 2 16 | 1.8229 | 49.99 | 4 | 24.2 | 0.1 | 43.1 | 7.5 |
| 2 0 −17 | 1.8221 | 50.02 | 2 | 23.6 | 0.1 | 43.0 | 3.7 |
| 2 2 10 | 1.7829 | 51.19 | 4 | 62.1 | 0.7 | 18.6 | 1.3 |
| 2 2 −12 | 1.7819 | 51.23 | 4 | 64.2 | 0.8 | 19.0 | 1.4 |
| 0 0 21 | 1.7573 | 52.00 | 2 | 168.6 | 2.5 | 15.6 | 0.5 |
| 0 2 17 | 1.7537 | 52.11 | 4 | 61.7 | 0.7 | 27.0 | 2.7 |
| 2 0 −18 | 1.7529 | 52.14 | 2 | 59.5 | 0.3 | 27.9 | 1.5 |
| 2 2 11 | 1.7370 | 52.65 | 4 | 16.5 | 0.0 | 32.5 | 3.9 |
| 2 2 −13 | 1.7359 | 52.68 | 4 | 17.8 | 0.1 | 32.2 | 3.8 |
| 3 1 7 | 1.7271 | 52.98 | 4 | 94.8 | 1.5 | 15.7 | 0.9 |
| 1 3 8 | 1.7268 | 52.98 | 4 | 93.9 | 1.5 | 15.5 | 0.9 |
| 1 3 −9 | 1.7265 | 53.00 | 4 | 92.0 | 1.5 | 15.1 | 0.8 |
| 3 1 −10 | 1.7261 | 53.01 | 4 | 91.0 | 1.4 | 14.9 | 0.8 |
| 3 1 8 | 1.6941 | 54.09 | 4 | 106.1 | 1.8 | 19.0 | 1.3 |
| 1 3 9 | 1.6938 | 54.10 | 4 | 106.7 | 1.9 | 18.9 | 1.3 |
| 1 3 −10 | 1.6934 | 54.11 | 4 | 105.1 | 1.8 | 18.9 | 1.3 |
| 3 1 −11 | 1.6930 | 54.13 | 4 | 105.5 | 1.8 | 18.8 | 1.3 |
| 2 2 12 | 1.6908 | 54.20 | 4 | 7.8 | 0.0 | 19.5 | 1.4 |
| 2 2 −14 | 1.6898 | 54.24 | 4 | 7.4 | 0.0 | 20.8 | 1.5 |
| 2 0 17 | 1.6889 | 54.27 | 2 | 135.5 | 1.5 | 57.1 | 5.8 |
| 0 2 18 | 1.6882 | 54.29 | 4 | 134.9 | 3.0 | 56.5 | 11.3 |
| 2 0 −19 | 1.6875 | 54.32 | 2 | 134.3 | 1.5 | 55.9 | 5.5 |
| 0 0 22 | 1.6774 | 54.67 | 2 | 158.7 | 2.0 | 4.9 | 0.0 |
| 3 1 9 | 1.6595 | 55.31 | 4 | 94.2 | 1.4 | 17.4 | 1.0 |
| 1 3 10 | 1.6592 | 55.32 | 4 | 95.0 | 1.4 | 17.7 | 1.1 |
| 1 3 −11 | 1.6588 | 55.34 | 4 | 97.3 | 1.5 | 17.8 | 1.1 |
| 3 1 −12 | 1.6584 | 55.35 | 4 | 98.0 | 1.5 | 18.0 | 1.1 |
| 2 2 13 | 1.6449 | 55.85 | 4 | 20.4 | 0.1 | 67.6 | 15.4 |
| 2 2 −15 | 1.6439 | 55.89 | 4 | 23.1 | 0.1 | 67.3 | 15.3 |
| 0 2 19 | 1.6264 | 56.54 | 4 | 84.4 | 1.1 | 20.2 | 1.3 |
| 2 2 −16 | 1.5985 | 57.62 | 4 | 27.2 | 0.1 | 20.7 | 1.4 |
| 2 2 15 | 1.5549 | 59.39 | 4 | 34.8 | 0.2 | 37.3 | 4.3 |
| 2 2 −17 | 1.5539 | 59.43 | 4 | 33.2 | 0.1 | 36.5 | 4.1 |
| 2 2 16 | 1.5113 | 61.29 | 4 | 38.0 | 0.2 | 33.0 | 3.2 |
| 2 2 −18 | 1.5103 | 61.33 | 4 | 37.5 | 0.2 | 32.7 | 3.1 |
| 0 4 0 | 1.4878 | 62.36 | 2 | 483.6 | 13.9 | 27.0 | 1.0 |
| 4 0 −2 | 1.4877 | 62.37 | 2 | 483.3 | 13.9 | 27.0 | 1.0 |
| 0 4 1 | 1.4866 | 62.42 | 4 | 22.7 | 0.1 | 32.8 | 3.1 |
| 4 0 −1 | 1.4865 | 62.42 | 2 | 31.9 | 0.1 | 33.1 | 1.6 |
| 4 0 −3 | 1.4864 | 62.43 | 2 | 15.9 | 0.0 | 32.5 | 1.5 |
| 2 2 17 | 1.4688 | 63.26 | 4 | 63.7 | 0.5 | 24.7 | 1.7 |
| 2 2 −19 | 1.4679 | 63.31 | 4 | 64.5 | 0.5 | 24.5 | 1.7 |
| 0 2 22 | 1.4612 | 63.63 | 4 | 34.1 | 0.1 | 26.5 | 1.9 |
| 4 0 4 | 1.4463 | 64.36 | 2 | 71.2 | 0.3 | 64.0 | 5.6 |
| 0 4 6 | 1.4461 | 64.37 | 4 | 69.4 | 0.5 | 63.4 | 11.0 |
| 4 0 −8 | 1.4457 | 64.39 | 2 | 67.4 | 0.3 | 62.8 | 5.4 |
| 0 4 7 | 1.4318 | 65.09 | 4 | 43.3 | 0.2 | 27.3 | 2.0 |
| 2 2 18 | 1.4276 | 65.31 | 4 | 126.6 | 1.7 | 36.4 | 3.5 |
| 2 2 −20 | 1.4267 | 65.36 | 4 | 132.0 | 1.9 | 36.8 | 3.6 |
| 0 0 26 | 1.4193 | 65.74 | 2 | 91.5 | 0.4 | 41.6 | 2.3 |
| 4 0 6 | 1.4162 | 65.90 | 2 | 14.9 | 0.0 | 40.4 | 2.2 |
| 0 4 8 | 1.4159 | 65.92 | 4 | 14.2 | 0.0 | 39.8 | 4.2 |
| 4 0 −10 | 1.4155 | 65.94 | 2 | 13.5 | 0.0 | 39.2 | 2.0 |
| 0 2 23 | 1.4122 | 66.11 | 4 | 10.1 | 0.0 | 30.6 | 2.5 |
| 2 2 19 | 1.3877 | 67.44 | 4 | 380.2 | 14.5 | 21.7 | 1.2 |
| 2 2 −21 | 1.3868 | 67.48 | 4 | 377.4 | 14.3 | 21.1 | 1.1 |
| 0 0 27 | 1.3668 | 68.61 | 2 | 81.1 | 0.3 | 50.4 | 3.2 |
| 2 0 23 | 1.3665 | 68.63 | 2 | 54.0 | 0.1 | 64.9 | 5.3 |
| 0 2 24 | 1.3660 | 68.65 | 4 | 52.3 | 0.3 | 64.1 | 10.3 |
| 2 0 −25 | 1.3655 | 68.68 | 2 | 50.6 | 0.1 | 63.3 | 5.0 |
| 2 2 20 | 1.3491 | 69.63 | 4 | 134.3 | 1.7 | 14.5 | 0.5 |
| 2 2 −22 | 1.3483 | 69.68 | 4 | 144.0 | 1.9 | 14.5 | 0.5 |

### Limits

Texture, absorption, anomalous scattering and diffuse scattering are left out. The peaks' angles have no error bar, since the learned potential's relaxed structure is too far from DFT's for their lines to be compared. Each ordering is periodic, so lines that come only from its order would be weaker, broader or absent in a disordered sample. For these phonons DFT's structure of ordering F3-62 was relaxed afresh in the learned potential, which changed it by 1.3% in volume and up to 1.31 Å in an atom's place. Only the thermal motion and expansion come from the result, which can differ from the search's structure too. In the learned potential ordering F3-62 doesn't keep DFT's structure (Cm). Relaxed and then shaken, it falls by a further 3.5 meV per atom to a distorted one (Pmm2), and its phonons are those of that structure. For these phonons DFT's structure of ordering F3-1 was relaxed afresh in the learned potential, which changed it by 0.5% in volume and up to 1.33 Å in an atom's place. Only the thermal motion and expansion come from the result, which can differ from the search's structure too.

Relaxed in the learned potential, ordering F3-62 of F3 has the same structure as ordering F2-92 of F2, with no atom over 0.01 Å from its counterpart. So the thermal motion and expansion here are that one structure's, and can't tell those polymorphs apart.

Relaxed in the learned potential, ordering F3-1 of F3 has the same structure as ordering F2-1 of F2, with no atom over 0.01 Å from its counterpart. So the thermal motion and expansion here are that one structure's, and can't tell those polymorphs apart.

## Fermi surface and conduction of BaTi12Zn4 (F3)

The bands are VASP's, in r²SCAN, with a Hubbard U where the polymorph has one.

The values are those of state F3-1, which stands for 20% of the polymorph at 300 K. The other orderings are left out.

The cell, in Å, is the one relaxed in r²SCAN+rVV10, with 34 atoms. Tensors are in its Cartesian frame.

```
    2.9636    -2.9637     0.0000
    2.9636     2.9637     0.0000
   -2.9375     0.0000    36.8363
```

The density was found in r²SCAN without spin polarisation or U, in VASP, with plane waves to 500 eV on an 8×8×2 mesh. The levels were then calculated on a 16×16×4 mesh, at 282 distinct points, and BoltzTraP2's Fourier series carried them to a 125×125×15 one. The series was made smooth as if the cell were 22 Å long, since the dispersion along a longer one would fade between the calculated points. All that took 7620 s on 60 CPUs (AMD EPYC). These are the levels of the 8 bands that come nearest to the Fermi level, in eV from VASP's value of it, at the 120 points where one is nearest.

| k | Band 199 | Band 200 | Band 201 | Band 202 | Band 203 | Band 204 | Band 205 | Band 206 |
| --- | --- | --- | --- | --- | --- | --- | --- | --- |
| (0.375, 0.125, 0) | −0.084 | −0.070 | −0.056 | −0.047 | −0.017 | 0.000 | 0.029 | 0.033 |
| (−0.25, 0.125, 0) | −0.040 | 0.000 | 0.146 | 0.193 | 0.236 | 0.245 | 0.269 | 0.283 |
| (−0.125, −0.25, 0.25) | −0.040 | 0.000 | 0.146 | 0.194 | 0.236 | 0.245 | 0.270 | 0.282 |
| (−0.375, 0.125, 0.5) | −0.088 | −0.070 | −0.056 | −0.047 | −0.011 | 0.000 | 0.027 | 0.029 |
| (−0.375, 0.125, 0) | −0.080 | −0.070 | −0.057 | −0.047 | −0.022 | −0.001 | 0.029 | 0.038 |
| (0.375, 0.312, 0) | −0.272 | −0.219 | −0.129 | −0.076 | −0.036 | 0.001 | 0.013 | 0.082 |
| (−0.375, 0.125, 0.25) | −0.080 | −0.070 | −0.057 | −0.047 | −0.021 | −0.001 | 0.029 | 0.037 |
| (0.375, 0.312, 0.25) | −0.266 | −0.228 | −0.126 | −0.078 | −0.035 | 0.001 | 0.012 | 0.082 |
| (−0.125, 0.375, 0.25) | −0.087 | −0.070 | −0.055 | −0.047 | −0.012 | 0.001 | 0.028 | 0.029 |
| (−0.125, 0.438, 0.25) | −0.291 | −0.274 | −0.255 | −0.229 | −0.146 | −0.087 | −0.037 | 0.001 |
| (−0.125, −0.375, 0.25) | −0.078 | −0.070 | −0.057 | −0.047 | −0.023 | −0.001 | 0.029 | 0.039 |
| (0.375, 0.125, 0.5) | −0.084 | −0.070 | −0.056 | −0.047 | −0.016 | −0.001 | 0.029 | 0.033 |
| (−0.438, 0.125, 0.5) | −0.291 | −0.275 | −0.254 | −0.227 | −0.149 | −0.085 | −0.037 | −0.001 |
| (−0.375, 0.312, 0.5) | −0.261 | −0.234 | −0.124 | −0.078 | −0.035 | 0.001 | 0.011 | 0.082 |
| (0.438, 0.25, 0) | −0.326 | −0.251 | −0.208 | −0.178 | −0.144 | −0.091 | −0.026 | −0.002 |
| (−0.25, 0.25, 0) | −0.002 | 0.066 | 0.074 | 0.146 | 0.149 | 0.154 | 0.157 | 0.191 |
| (0.375, 0.125, 0.25) | −0.089 | −0.070 | −0.055 | −0.047 | −0.009 | 0.002 | 0.024 | 0.029 |
| (0.438, 0.125, 0.25) | −0.291 | −0.273 | −0.256 | −0.230 | −0.145 | −0.088 | −0.036 | 0.002 |
| (0.438, 0.25, 0.25) | −0.325 | −0.253 | −0.209 | −0.178 | −0.144 | −0.091 | −0.026 | −0.002 |
| (−0.375, 0.312, 0.25) | −0.283 | −0.200 | −0.139 | −0.075 | −0.038 | 0.002 | 0.016 | 0.081 |
| (−0.312, 0.375, 0.25) | −0.278 | −0.210 | −0.134 | −0.076 | −0.037 | 0.002 | 0.015 | 0.081 |
| (−0.25, 0.438, 0.25) | −0.326 | −0.251 | −0.208 | −0.178 | −0.144 | −0.092 | −0.026 | −0.002 |
| (−0.125, −0.312, 0.25) | −0.034 | −0.002 | 0.064 | 0.093 | 0.106 | 0.152 | 0.161 | 0.177 |
| (−0.062, −0.312, 0.25) | −0.137 | −0.079 | −0.002 | 0.108 | 0.111 | 0.158 | 0.180 | 0.241 |
| (−0.25, −0.25, 0.25) | −0.002 | 0.066 | 0.074 | 0.146 | 0.149 | 0.154 | 0.157 | 0.191 |
| (−0.312, 0.062, 0) | −0.137 | −0.085 | 0.003 | 0.107 | 0.111 | 0.158 | 0.179 | 0.240 |
| (0.25, 0.125, 0) | −0.040 | −0.003 | 0.146 | 0.194 | 0.236 | 0.245 | 0.271 | 0.284 |
| (0.438, 0.125, 0) | −0.290 | −0.277 | −0.252 | −0.224 | −0.153 | −0.083 | −0.038 | −0.003 |
| (−0.312, 0.125, 0) | −0.034 | −0.003 | 0.063 | 0.093 | 0.106 | 0.152 | 0.161 | 0.177 |
| (−0.188, 0.188, 0) | 0.003 | 0.057 | 0.192 | 0.236 | 0.251 | 0.278 | 0.283 | 0.329 |
| (0.25, 0.25, 0) | −0.003 | 0.053 | 0.092 | 0.146 | 0.149 | 0.152 | 0.155 | 0.190 |
| (−0.375, 0.312, 0) | −0.290 | −0.173 | −0.159 | −0.074 | −0.040 | 0.003 | 0.019 | 0.080 |
| (−0.312, 0.062, 0.25) | −0.137 | −0.085 | 0.003 | 0.107 | 0.111 | 0.158 | 0.179 | 0.240 |
| (−0.312, 0.125, 0.25) | −0.034 | −0.003 | 0.063 | 0.092 | 0.105 | 0.151 | 0.163 | 0.178 |
| (−0.25, 0.125, 0.25) | −0.040 | −0.003 | 0.146 | 0.194 | 0.236 | 0.245 | 0.271 | 0.284 |
| (−0.438, 0.25, 0.25) | −0.328 | −0.241 | −0.207 | −0.179 | −0.145 | −0.093 | −0.027 | 0.003 |
| (−0.25, 0.25, 0.25) | −0.003 | 0.052 | 0.093 | 0.146 | 0.149 | 0.152 | 0.155 | 0.190 |
| (−0.312, −0.375, 0.25) | −0.288 | −0.180 | −0.153 | −0.073 | −0.040 | 0.003 | 0.019 | 0.080 |
| (−0.188, −0.188, 0.25) | 0.003 | 0.057 | 0.192 | 0.236 | 0.251 | 0.278 | 0.284 | 0.329 |
| (0.25, 0.25, 0.5) | −0.003 | 0.052 | 0.093 | 0.146 | 0.149 | 0.152 | 0.155 | 0.190 |
| (0.438, 0.25, 0.5) | −0.328 | −0.241 | −0.207 | −0.179 | −0.145 | −0.093 | −0.027 | 0.003 |
| (−0.438, 0.25, 0.5) | −0.325 | −0.253 | −0.209 | −0.178 | −0.144 | −0.091 | −0.026 | −0.003 |
| (0.375, 0.312, 0.5) | −0.286 | −0.190 | −0.145 | −0.075 | −0.039 | 0.003 | 0.018 | 0.081 |
| (0.312, 0.125, 0) | −0.033 | −0.004 | 0.063 | 0.092 | 0.105 | 0.151 | 0.164 | 0.179 |
| (0.188, 0.188, 0) | 0.004 | 0.058 | 0.192 | 0.234 | 0.247 | 0.281 | 0.287 | 0.326 |
| (−0.438, 0.25, 0) | −0.328 | −0.238 | −0.206 | −0.180 | −0.145 | −0.094 | −0.027 | 0.004 |
| (−0.188, 0.188, 0.25) | 0.004 | 0.058 | 0.191 | 0.233 | 0.244 | 0.282 | 0.291 | 0.324 |
| (0.25, 0.25, 0.25) | −0.004 | 0.046 | 0.105 | 0.145 | 0.146 | 0.149 | 0.155 | 0.189 |
| (−0.25, −0.438, 0.25) | −0.328 | −0.238 | −0.206 | −0.179 | −0.145 | −0.094 | −0.027 | 0.004 |
| (0.125, 0, 0.5) | 0.004 | 0.288 | 0.305 | 0.336 | 0.350 | 0.435 | 0.503 | 0.511 |
| (0.312, 0.125, 0.5) | −0.033 | −0.004 | 0.063 | 0.091 | 0.105 | 0.150 | 0.166 | 0.180 |
| (0.188, 0.188, 0.5) | 0.004 | 0.059 | 0.192 | 0.233 | 0.242 | 0.283 | 0.295 | 0.322 |
| (−0.25, 0.25, 0.5) | −0.004 | 0.046 | 0.105 | 0.145 | 0.146 | 0.149 | 0.155 | 0.189 |
| (0.125, 0, 0.25) | 0.005 | 0.292 | 0.305 | 0.336 | 0.350 | 0.430 | 0.503 | 0.510 |
| (−0.125, 0, 0.25) | 0.005 | 0.297 | 0.305 | 0.336 | 0.350 | 0.424 | 0.502 | 0.510 |
| (0.188, 0.188, 0.25) | 0.005 | 0.059 | 0.191 | 0.231 | 0.240 | 0.285 | 0.301 | 0.318 |
| (−0.125, 0.312, 0.25) | −0.033 | −0.005 | 0.063 | 0.090 | 0.105 | 0.150 | 0.166 | 0.181 |
| (−0.188, 0.188, 0.5) | 0.005 | 0.059 | 0.191 | 0.231 | 0.239 | 0.285 | 0.302 | 0.316 |
| (0.125, 0, 0) | 0.006 | 0.301 | 0.305 | 0.336 | 0.350 | 0.419 | 0.501 | 0.510 |
| (0.312, 0.125, 0.25) | −0.033 | −0.006 | 0.063 | 0.090 | 0.105 | 0.149 | 0.168 | 0.183 |
| (−0.125, 0.25, 0.25) | −0.040 | −0.006 | 0.147 | 0.195 | 0.234 | 0.245 | 0.273 | 0.286 |
| (0.375, 0, 0.5) | −0.233 | −0.148 | −0.097 | −0.086 | 0.006 | 0.056 | 0.065 | 0.109 |
| (0.25, 0.125, 0.5) | −0.040 | −0.006 | 0.146 | 0.195 | 0.234 | 0.245 | 0.274 | 0.286 |
| (0.438, 0.125, 0.5) | −0.290 | −0.278 | −0.251 | −0.221 | −0.157 | −0.081 | −0.038 | −0.006 |
| (−0.312, 0.125, 0.5) | −0.033 | −0.006 | 0.063 | 0.090 | 0.105 | 0.149 | 0.167 | 0.182 |
| (−0.438, 0.125, 0) | −0.289 | −0.280 | −0.250 | −0.217 | −0.162 | −0.078 | −0.039 | −0.008 |
| (−0.312, 0.312, 0) | −0.246 | −0.135 | −0.112 | −0.009 | 0.044 | 0.081 | 0.132 | 0.134 |
| (0.25, 0.125, 0.25) | −0.040 | −0.009 | 0.147 | 0.196 | 0.234 | 0.245 | 0.277 | 0.286 |
| (−0.188, −0.438, 0.25) | −0.351 | −0.275 | −0.238 | −0.217 | −0.191 | −0.085 | −0.009 | 0.022 |
| (−0.312, −0.312, 0.25) | −0.245 | −0.137 | −0.110 | −0.009 | 0.044 | 0.081 | 0.132 | 0.133 |
| (−0.25, 0.125, 0.5) | −0.040 | −0.009 | 0.147 | 0.196 | 0.234 | 0.245 | 0.278 | 0.286 |
| (−0.438, 0.188, 0) | −0.345 | −0.275 | −0.241 | −0.218 | −0.189 | −0.085 | −0.010 | 0.021 |
| (−0.312, 0.188, 0) | −0.010 | 0.038 | 0.055 | 0.065 | 0.099 | 0.119 | 0.135 | 0.189 |
| (0.438, 0.062, 0.25) | −0.242 | −0.217 | −0.210 | −0.182 | −0.164 | −0.155 | −0.065 | −0.035 |
| (−0.438, 0.125, 0.25) | −0.288 | −0.281 | −0.250 | −0.214 | −0.165 | −0.077 | −0.039 | −0.010 |
| (−0.438, 0.188, 0.25) | −0.345 | −0.275 | −0.241 | −0.218 | −0.189 | −0.085 | −0.010 | 0.020 |
| (−0.062, 0.438, 0.25) | −0.241 | −0.217 | −0.211 | −0.182 | −0.163 | −0.155 | −0.067 | −0.033 |
| (−0.125, −0.438, 0.25) | −0.288 | −0.282 | −0.249 | −0.213 | −0.167 | −0.076 | −0.040 | −0.010 |
| (−0.062, −0.438, 0.25) | −0.238 | −0.219 | −0.215 | −0.175 | −0.156 | −0.152 | −0.101 | −0.029 |
| (−0.188, −0.312, 0.25) | −0.010 | 0.039 | 0.054 | 0.065 | 0.099 | 0.120 | 0.135 | 0.190 |
| (0.312, 0.312, 0.5) | −0.239 | −0.151 | −0.101 | −0.010 | 0.045 | 0.080 | 0.132 | 0.133 |
| (0.312, 0.062, 0) | −0.139 | −0.093 | 0.011 | 0.108 | 0.111 | 0.158 | 0.178 | 0.240 |
| (0.438, 0.062, 0) | −0.240 | −0.218 | −0.213 | −0.178 | −0.160 | −0.154 | −0.085 | −0.029 |
| (−0.438, 0.062, 0) | −0.239 | −0.218 | −0.214 | −0.177 | −0.158 | −0.154 | −0.092 | −0.029 |
| (0.312, 0.188, 0) | −0.011 | 0.028 | 0.060 | 0.074 | 0.101 | 0.115 | 0.135 | 0.184 |
| (0.375, 0.062, 0.25) | −0.133 | −0.119 | −0.083 | −0.069 | 0.011 | 0.039 | 0.047 | 0.065 |
| (−0.438, 0.062, 0.25) | −0.238 | −0.219 | −0.215 | −0.175 | −0.156 | −0.153 | −0.100 | −0.029 |
| (−0.312, 0.188, 0.25) | −0.011 | 0.031 | 0.059 | 0.070 | 0.100 | 0.117 | 0.135 | 0.186 |
| (−0.312, 0.312, 0.25) | −0.234 | −0.159 | −0.098 | −0.011 | 0.046 | 0.080 | 0.132 | 0.133 |
| (−0.062, 0.375, 0.25) | −0.138 | −0.114 | −0.083 | −0.068 | 0.011 | 0.040 | 0.047 | 0.065 |
| (0.438, 0.062, 0.5) | −0.240 | −0.218 | −0.213 | −0.178 | −0.160 | −0.154 | −0.085 | −0.029 |
| (−0.438, 0.062, 0.5) | −0.241 | −0.218 | −0.212 | −0.179 | −0.162 | −0.155 | −0.078 | −0.029 |
| (−0.375, 0.062, 0.5) | −0.144 | −0.110 | −0.083 | −0.065 | 0.011 | 0.038 | 0.047 | 0.065 |
| (0.312, 0.188, 0.5) | −0.011 | 0.028 | 0.060 | 0.074 | 0.100 | 0.115 | 0.135 | 0.185 |
| (0.438, 0.188, 0.5) | −0.338 | −0.276 | −0.244 | −0.219 | −0.186 | −0.085 | −0.011 | 0.019 |
| (0.5, 0, 0) | −0.309 | −0.303 | −0.255 | −0.242 | −0.226 | −0.224 | −0.214 | −0.212 |
| (0.312, 0.312, 0) | −0.227 | −0.167 | −0.094 | −0.012 | 0.047 | 0.079 | 0.132 | 0.133 |
| (0.5, 0, 0.25) | −0.309 | −0.303 | −0.255 | −0.242 | −0.226 | −0.224 | −0.214 | −0.212 |
| (0.312, 0.25, 0.25) | −0.139 | −0.091 | −0.012 | 0.053 | 0.093 | 0.129 | 0.141 | 0.171 |
| (−0.188, 0.312, 0.25) | −0.012 | 0.026 | 0.060 | 0.078 | 0.100 | 0.113 | 0.135 | 0.183 |
| (0.312, 0, 0.5) | −0.217 | −0.146 | 0.012 | 0.097 | 0.111 | 0.122 | 0.199 | 0.273 |
| (0.5, 0, 0.5) | −0.309 | −0.303 | −0.255 | −0.242 | −0.226 | −0.225 | −0.214 | −0.212 |
| (0.375, 0.062, 0.5) | −0.149 | −0.105 | −0.083 | −0.063 | 0.012 | 0.039 | 0.047 | 0.065 |
| (−0.312, 0.25, 0.5) | −0.139 | −0.091 | −0.012 | 0.053 | 0.093 | 0.129 | 0.140 | 0.171 |
| (0.312, 0.188, 0.25) | −0.013 | 0.022 | 0.060 | 0.088 | 0.099 | 0.110 | 0.135 | 0.181 |
| (0.312, 0.312, 0.25) | −0.213 | −0.184 | −0.090 | −0.013 | 0.048 | 0.078 | 0.132 | 0.133 |
| (−0.312, 0.188, 0.5) | −0.013 | 0.022 | 0.060 | 0.086 | 0.099 | 0.110 | 0.135 | 0.181 |
| (−0.312, 0.312, 0.5) | −0.209 | −0.187 | −0.089 | −0.013 | 0.048 | 0.078 | 0.131 | 0.133 |
| (0.375, 0.062, 0) | −0.154 | −0.101 | −0.083 | −0.059 | 0.014 | 0.039 | 0.047 | 0.064 |
| (0.438, 0.188, 0) | −0.326 | −0.277 | −0.253 | −0.220 | −0.180 | −0.085 | −0.014 | 0.015 |
| (0.438, 0.188, 0.25) | −0.315 | −0.281 | −0.259 | −0.221 | −0.177 | −0.084 | −0.016 | 0.014 |
| (−0.188, 0.438, 0.25) | −0.320 | −0.279 | −0.257 | −0.221 | −0.178 | −0.085 | −0.015 | 0.014 |
| (−0.438, 0.188, 0.5) | −0.320 | −0.280 | −0.257 | −0.221 | −0.178 | −0.085 | −0.015 | 0.014 |
| (−0.375, 0.062, 0) | −0.157 | −0.099 | −0.083 | −0.056 | 0.015 | 0.039 | 0.047 | 0.063 |
| (0.375, 0, 0) | −0.233 | −0.113 | −0.097 | −0.086 | −0.016 | 0.056 | 0.065 | 0.109 |
| (0.5, 0.188, 0) | −0.361 | −0.342 | −0.319 | −0.266 | −0.234 | −0.166 | −0.104 | 0.016 |
| (0.5, 0.312, 0) | −0.189 | −0.170 | −0.134 | −0.112 | −0.087 | −0.082 | −0.042 | −0.016 |
| (0.5, 0.188, 0.25) | −0.360 | −0.343 | −0.319 | −0.266 | −0.234 | −0.166 | −0.104 | 0.016 |
| (0.5, 0.312, 0.25) | −0.189 | −0.169 | −0.134 | −0.112 | −0.086 | −0.083 | −0.042 | −0.016 |
| (−0.188, 0.5, 0.25) | −0.360 | −0.343 | −0.319 | −0.266 | −0.234 | −0.166 | −0.104 | 0.016 |

For the density VASP printed:

```
       N       E                     dE             d eps       ncg     rms          rms(c)
DAV:   1    -0.514900052016E+03   -0.51490E+03   -0.41619E+01 33570   0.413E+01    0.269E+01
DAV:   2    -0.737893559347E+03   -0.22299E+03   -0.34134E+02 35990   0.900E+01    0.689E+01
DAV:   3    -0.510535320760E+03    0.22736E+03   -0.25383E+02 37865   0.929E+01    0.365E+01
DAV:   4    -0.493628088101E+03    0.16907E+02   -0.45784E+01 38400   0.273E+01    0.133E+01
DAV:   5    -0.493655249275E+03   -0.27161E-01   -0.13906E+01 37160   0.166E+01    0.758E+00
DAV:   6    -0.493525227395E+03    0.13002E+00   -0.39131E+00 38420   0.103E+01    0.663E+00
DAV:   7    -0.492848043714E+03    0.67718E+00   -0.26467E+00 36540   0.588E+00    0.405E+00
DAV:   8    -0.492708989082E+03    0.13905E+00   -0.17281E+00 36230   0.597E+00    0.291E+00
DAV:   9    -0.492660037339E+03    0.48952E-01   -0.76491E-01 37990   0.397E+00    0.180E+00
DAV:  10    -0.492645278115E+03    0.14759E-01   -0.41133E-01 37430   0.275E+00    0.800E-01
DAV:  11    -0.492658140963E+03   -0.12863E-01   -0.17703E-01 37700   0.178E+00    0.475E-01
DAV:  12    -0.492665937188E+03   -0.77962E-02   -0.89625E-02 37340   0.140E+00    0.319E-01
DAV:  13    -0.492670201765E+03   -0.42646E-02   -0.39127E-02 36710   0.964E-01    0.317E-01
DAV:  14    -0.492670052394E+03    0.14937E-03   -0.21024E-02 32760   0.557E-01    0.198E-01
DAV:  15    -0.492670438525E+03   -0.38613E-03   -0.14440E-02 31380   0.454E-01    0.934E-02
DAV:  16    -0.492671180337E+03   -0.74181E-03   -0.84340E-03 32250   0.360E-01    0.737E-02
DAV:  17    -0.492671368408E+03   -0.18807E-03   -0.40611E-03 21570   0.233E-01    0.436E-02
DAV:  18    -0.492671576014E+03   -0.20761E-03   -0.24442E-03 21770   0.172E-01    0.347E-02
DAV:  19    -0.492671719182E+03   -0.14317E-03   -0.15849E-03 18540   0.141E-01    0.197E-02
DAV:  20    -0.492671805433E+03   -0.86251E-04   -0.98213E-04 18150   0.105E-01    0.925E-03
DAV:  21    -0.492671868215E+03   -0.62782E-04   -0.63693E-04 17790   0.794E-02    0.695E-03
DAV:  22    -0.492671909385E+03   -0.41171E-04   -0.42940E-04 17490   0.620E-02    0.379E-03
DAV:  23    -0.492671937023E+03   -0.27637E-04   -0.28899E-04 17220   0.539E-02    0.276E-03
DAV:  24    -0.492671955947E+03   -0.18924E-04   -0.19630E-04 17010   0.433E-02    0.139E-03
DAV:  25    -0.492671968615E+03   -0.12668E-04   -0.13416E-04 16590   0.370E-02    0.119E-03
DAV:  26    -0.492671977850E+03   -0.92356E-05   -0.93756E-05 16380   0.325E-02    0.736E-04
DAV:  27    -0.492671984521E+03   -0.66703E-05   -0.66569E-05 16230   0.279E-02
   1 F= -.49267198E+03 E0= -.49257950E+03  d E =-.184977E+00
```

### The Fermi surface

Counting the electrons on the fine mesh at 300 K puts the Fermi level +3 meV from VASP's. The sheets are:

| Band | Share of the zone filled | States per eV and cell | Speed (10⁶ m/s) | Width (eV) |
| --- | --- | --- | --- | --- |
| 198 | 0.993 | 0.365 | 0.14 | 0.46 |
| 199 | 0.887 | 4.23 | 0.14 | 0.45 |
| 200 | 0.715 | 3.39 | 0.20 | 0.68 |
| 201 | 0.559 | 3.27 | 0.21 | 0.64 |
| 202 | 0.491 | 3.15 | 0.22 | 0.60 |
| 203 | 0.427 | 3.78 | 0.20 | 0.65 |
| 204 | 0.327 | 3.98 | 0.19 | 0.80 |
| 205 | 0.259 | 4.36 | 0.17 | 0.79 |
| 206 | 0.175 | 4.71 | 0.14 | 0.79 |
| 207 | 0.087 | 1.78 | 0.19 | 0.85 |
| 208 | 0.050 | 1.13 | 0.21 | 0.91 |
| 209 | 0.025 | 0.909 | 0.19 | 0.97 |
| 210 | 0.003 | 0.218 | 0.11 | 0.89 |

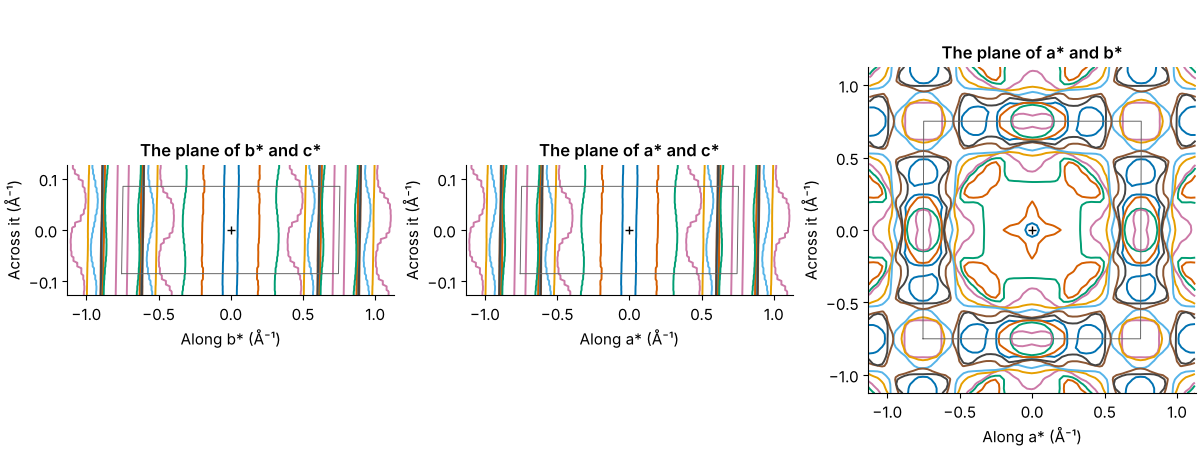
The Fermi surface of BaTi12Zn4 (F3), cut by three planes through Γ, which the cross marks. The grey outline is one cell of the reciprocal lattice, whose a*, b* and c* lie along the Cartesian directions (0.71, −0.71, 0.06), (0.71, 0.71, 0.06) and (0.00, 0.00, 1.00). A long, thin plane is stretched, so its two axes have different scales. Colours tell neighbouring bands apart, and repeat.

### Conduction

With one time τ between collisions, σ/τ = e² ∑ vv (−∂f/∂E) over a unit volume. At 300 K, in 10¹⁹ S/(m s), it is:

```
   14.387     0.000     0.001
    0.000    14.387     0.000
    0.001     0.000     0.681
```

Each principal value gives a plasma energy ħ√(σ/τε₀). With one free path λ instead, σ/λ is the same sum with each term over its speed. In 10¹⁴ S/m² it is:

```
    7.232     0.000    -0.002
    0.000     7.231     0.000
   -0.002     0.000     0.348
```

13 bands cross the Fermi level, with 1.0 states per eV and atom and a root mean square speed of 0.18×10⁶ m/s. The unscreened plasma energies along the principal axes are 0.58, 2.7 and 2.7 eV. The product of the resistivity and the free path is 20×10⁻¹⁶ Ω m², the inverse of the mean σ/λ, which is for grains side by side.

| T (K) | Fermi level (meV) | States per eV and atom | σ/τ (S/(m s)) | σ/τ on the coarser mesh | S (μV/K) | S on the coarser mesh |
| --- | --- | --- | --- | --- | --- | --- |
| 300 | +3 | 1.04 | 9.82×10¹⁹ | 8.45×10¹⁹ | −0.2 | −0.6 |
| 600 | +2 | 1.04 | 9.45×10¹⁹ | 8.23×10¹⁹ | −4.0 | −6.9 |
| 900 | 0 | 1.06 | 9.19×10¹⁹ | 7.95×10¹⁹ | −10.8 | −14.2 |

### Limits

With the bands that adjoin them, those at the Fermi level span at least 2.6 eV. A large cell folds its bands, so one band's width doesn't show that the electrons are localised. The crystal conducts over twenty times worse along (0.00, 0.00, 1.00) than across it, so band transport hardly applies that way. Two bands touch within 0.1 eV of the Fermi level. The Fourier series rounds that crossing, which tends to make the density of states too high and the speeds too low. A mesh twice as coarse, on the same density, changes the mean σ/τ by 14%, and a Fourier series smooths the places where bands cross. Spin–orbit coupling is left out. The time between collisions wasn't calculated, since that needs the coupling to phonons, so no resistivity is predicted. One time for all carriers often gives a metal's Seebeck coefficient the wrong sign.

## Electron–phonon coupling and superconductivity of BaTi12Zn4 in polymorph F3

Structure: F3-62 (Cm), 34 atoms, which stands for 78% of the polymorph's weight at 300 K; these results are for that ordering alone

Phonons scatter a metal's electrons between states at the Fermi level, and the strength λ of that scattering sets their extra mass and whether they pair. It is λ = N Σ ⟨|∂H/∂q|²⟩/ω², summed over the modes of a supercell, where N is its density of states for one spin, q is a mode's mass-weighted amplitude, and the mean is over pairs of states at the Fermi level.

The modes are sorted by frequency into groups. A group's modes are displaced together, each by A/ω with a random sign, so that the mean square change ΔH of the Hamiltonian is A² times the group's sum, apart from cross terms that average out over patterns of signs. A is set so that no atom moves by more than 0.04 Å. VASP calculates each arrangement forward and reversed. Its Hamiltonian is rebuilt among the states at rest within 2 eV of the Fermi level, from its levels and the overlaps of the smooth orbitals, and ΔH is half the difference of the two.

Gaussians stand for the Fermi surface, and their width is their standard deviation. S is the weighted sum of |ΔH|² over pairs of different states, and P their weight. Pairs that lie too close in wave vector for the supercell to tell apart have the rest of the weight, n² − P, where n is the mesh's own density of states. They take D, the variance of the states' own shifts. So the mean square is [S + (n² − P) D]/n², or S/P where P exceeds n².

The modes are those of the learned potential PET-MAD. The same runs correct their stiffness: r is DFT's restoring work on a group, −Σ F·u over the atoms' forces and displacements, over the potential's, which is A² for each mode. A group's coupling is then λ = N × mean square/(A² r), and its frequency is the potential's times √r.

### The density of states

The electron density of the primitive cell of 34 atoms was converged on a mesh of 6×6×1, in r²SCAN+rVV10:

```
ENCUT = 500
EDIFF = 3.3999999999999996e-06
NBANDS = 233
ISMEAR = 0
SIGMA = 0.15
METAGGA = R2SCAN
LUSE_VDW = True
BPARAM = 11.95
CPARAM = 0.0093
ISYM = -1
```

```
       N       E                     dE             d eps       ncg     rms          rms(c)
DAV:   1    -0.494453432815E+03   -0.49445E+03   -0.35573E+01 13680   0.309E+01    0.183E+01
DAV:   2    -0.566711366678E+03   -0.72258E+02   -0.16093E+02 14730   0.718E+01    0.452E+01
DAV:   3    -0.485750050761E+03    0.80961E+02   -0.13795E+02 15670   0.711E+01    0.207E+01
DAV:   4    -0.481736047621E+03    0.40140E+01   -0.27398E+01 15610   0.230E+01    0.786E+00
DAV:   5    -0.481962711157E+03   -0.22666E+00   -0.11144E+01 15440   0.142E+01    0.496E+00
DAV:   6    -0.481899355645E+03    0.63356E-01   -0.50512E+00 15360   0.111E+01    0.220E+00
DAV:   7    -0.481920868467E+03   -0.21513E-01   -0.12090E+00 15100   0.524E+00    0.163E+00
DAV:   8    -0.482001398959E+03   -0.80530E-01   -0.84570E-01 15100   0.405E+00    0.203E+00
DAV:   9    -0.481962331353E+03    0.39068E-01   -0.29727E-01 14850   0.233E+00    0.161E+00
DAV:  10    -0.481948353736E+03    0.13978E-01   -0.20639E-01 15620   0.227E+00    0.103E+00
DAV:  11    -0.481949880145E+03   -0.15264E-02   -0.15929E-01 15220   0.165E+00    0.467E-01
DAV:  12    -0.481952457077E+03   -0.25769E-02   -0.72155E-02 15390   0.124E+00    0.336E-01
DAV:  13    -0.481953917001E+03   -0.14599E-02   -0.36483E-02 15120   0.881E-01    0.253E-01
DAV:  14    -0.481955728655E+03   -0.18117E-02   -0.20936E-02 14770   0.724E-01    0.209E-01
DAV:  15    -0.481955925854E+03   -0.19720E-03   -0.12176E-02 15060   0.522E-01    0.140E-01
DAV:  16    -0.481956253744E+03   -0.32789E-03   -0.59997E-03 14770   0.300E-01    0.676E-02
DAV:  17    -0.481956537587E+03   -0.28384E-03   -0.35019E-03 14000   0.198E-01    0.379E-02
DAV:  18    -0.481956735719E+03   -0.19813E-03   -0.21172E-03 13640   0.141E-01    0.307E-02
DAV:  19    -0.481956862628E+03   -0.12691E-03   -0.13040E-03 11640   0.956E-02    0.211E-02
DAV:  20    -0.481956946563E+03   -0.83935E-04   -0.88214E-04  8860   0.716E-02    0.934E-03
DAV:  21    -0.481957002653E+03   -0.56090E-04   -0.58978E-04  8560   0.551E-02    0.677E-03
DAV:  22    -0.481957040731E+03   -0.38078E-04   -0.39675E-04  7780   0.457E-02    0.556E-03
DAV:  23    -0.481957065512E+03   -0.24781E-04   -0.26993E-04  7390   0.340E-02    0.358E-03
DAV:  24    -0.481957083861E+03   -0.18349E-04   -0.18701E-04  7290   0.313E-02    0.161E-03
DAV:  25    -0.481957096846E+03   -0.12984E-04   -0.13017E-04  7110   0.220E-02    0.107E-03
DAV:  26    -0.481957105884E+03   -0.90382E-05   -0.91098E-05  6960   0.200E-02    0.758E-04
DAV:  27    -0.481957112181E+03   -0.62972E-05   -0.64301E-05  6890   0.160E-02    0.548E-04
DAV:  28    -0.481957116884E+03   -0.47034E-05   -0.45381E-05  6750   0.147E-02    0.368E-04
DAV:  29    -0.481957120231E+03   -0.33465E-05   -0.32357E-05  6720   0.114E-02
   1 F= -.48195712E+03 E0= -.48173093E+03  d E =-.452372E+00
 E-fermi :   7.1183
```

With that density and the kinetic-energy density held, the levels were found again on a mesh of 12×12×2, where the electrons fill them to 7.1209 eV. That mesh gives:

| Gaussians' width (eV) | States per eV, spin and cell at the Fermi level |
| --- | --- |
| 0.05 | 18.0529 |
| 0.1 | 19.2340 |
| 0.15 | 19.1570 |
| 0.2 | 18.9574 |
| 0.3 | 18.7526 |

With Gaussians of 0.1 eV, from −1 to +1 eV about the Fermi level in steps of 0.05 eV, it is:

```
24.017 23.490 22.532 21.515 20.618 19.739 18.686 17.447 16.253 15.394 14.995 14.974 15.181 15.525 16.015 16.709 17.583 18.441 19.014 19.215 19.234 19.327 19.549 19.765 19.861 19.864 19.934 20.254 20.874 21.580 21.989 21.819 21.102 20.131 19.269 18.840 19.068 19.930 21.012 21.694 21.619
```

λ and the Sommerfeld coefficient take the density of states at 0.15 eV, 1.127 per eV and atom.

### The main supercell, of 68 atoms

Its vectors are 5.76, 5.76 and 38.64 Å long. The potential's phonons, in THz, are:

```
0.73 0.77 0.89 0.90 1.00 1.17 1.54 1.61 1.72 1.73 1.91 1.93 2.07 2.09 2.17 2.19
2.20 2.25 2.26 2.28 2.29 2.30 2.36 2.37 2.40 2.44 2.48 2.49 2.53 2.68 2.77 2.80
2.82 2.83 2.84 3.03 3.04 3.06 3.08 3.16 3.23 3.24 3.27 3.39 3.40 3.43 3.58 3.59
3.61 3.63 3.64 3.68 3.71 3.76 3.77 3.78 3.80 3.90 3.91 3.95 3.97 3.98 3.99 4.03
4.04 4.05 4.05 4.07 4.10 4.13 4.13 4.14 4.16 4.17 4.20 4.20 4.22 4.26 4.28 4.30
4.31 4.36 4.40 4.44 4.45 4.45 4.50 4.51 4.61 4.64 4.65 4.69 4.70 4.71 4.75 4.76
4.81 4.83 4.87 4.88 4.89 4.89 4.91 5.01 5.04 5.06 5.08 5.10 5.10 5.11 5.12 5.12
5.13 5.15 5.15 5.15 5.17 5.17 5.18 5.20 5.20 5.22 5.33 5.44 5.50 5.57 5.57 5.59
5.59 5.63 5.64 5.67 5.68 5.75 5.75 5.77 5.77 5.78 5.78 5.78 5.78 5.81 5.82 5.83
5.91 5.93 5.96 5.97 6.04 6.06 6.15 6.17 6.19 6.26 6.28 6.29 6.31 6.39 6.40 6.42
6.47 6.54 6.55 6.58 6.59 6.61 6.62 6.70 6.71 6.72 6.73 6.75 6.93 7.04 7.09 7.09
7.11 7.16 7.17 7.18 7.20 7.22 7.30 7.34 7.38 7.41 7.42 7.46 7.54 7.59 7.60 7.64
7.72 7.74 7.91 7.92 7.95 7.96 8.08 8.12 8.13
```

| Group | Modes | From (THz) | To (THz) | Geometric mean (THz) | Share on Ti | Share on Zn | Share on Ba |
| --- | --- | --- | --- | --- | --- | --- | --- |
| 1 | 6 | 0.73 | 1.17 | 0.90 | 0.53 | 0.25 | 0.22 |
| 2 | 29 | 1.54 | 2.84 | 2.26 | 0.50 | 0.24 | 0.26 |
| 3 | 51 | 3.03 | 4.45 | 3.83 | 0.50 | 0.45 | 0.05 |
| 4 | 64 | 4.50 | 6.06 | 5.27 | 0.83 | 0.17 | 0.00 |
| 5 | 51 | 6.15 | 8.13 | 7.03 | 0.90 | 0.10 | 0.00 |

At rest, on a 5×5×1 mesh of 13 distinct wave vectors, VASP gave the lines below. Each batch of displaced runs had its own run at rest, so n and P can differ in their last digits from those shown.

```
       N       E                     dE             d eps       ncg     rms          rms(c)
DAV:   1    -0.102016599747E+04   -0.10202E+04   -0.88890E+01 19620   0.382E+01    0.387E+01
DAV:   2    -0.147197266624E+04   -0.45181E+03   -0.47422E+02 22110   0.100E+02    0.974E+01
DAV:   3    -0.969192896897E+03    0.50278E+03   -0.44230E+02 23280   0.109E+02    0.378E+01
DAV:   4    -0.963880755943E+03    0.53121E+01   -0.93060E+01 23010   0.280E+01    0.145E+01
DAV:   5    -0.965036259492E+03   -0.11555E+01   -0.34139E+01 22515   0.180E+01    0.896E+00
DAV:   6    -0.964261395531E+03    0.77486E+00   -0.93584E+00 23115   0.956E+00    0.536E+00
DAV:   7    -0.964597739875E+03   -0.33634E+00   -0.54180E+00 21165   0.839E+00    0.645E+00
DAV:   8    -0.964030674710E+03    0.56707E+00   -0.22150E+00 22125   0.582E+00    0.395E+00
DAV:   9    -0.963921620820E+03    0.10905E+00   -0.12965E+00 22500   0.345E+00    0.244E+00
DAV:  10    -0.963930889295E+03   -0.92685E-02   -0.11137E+00 22650   0.328E+00    0.134E+00
DAV:  11    -0.963938559657E+03   -0.76704E-02   -0.39036E-01 22350   0.233E+00    0.985E-01
DAV:  12    -0.963953895457E+03   -0.15336E-01   -0.26941E-01 22005   0.187E+00    0.102E+00
DAV:  13    -0.963957120438E+03   -0.32250E-02   -0.82381E-02 22425   0.122E+00    0.918E-01
DAV:  14    -0.963948838502E+03    0.82819E-02   -0.48514E-02 22755   0.758E-01    0.616E-01
DAV:  15    -0.963944247981E+03    0.45905E-02   -0.34865E-02 22050   0.567E-01    0.251E-01
DAV:  16    -0.963945010401E+03   -0.76242E-03   -0.20433E-02 22260   0.504E-01    0.115E-01
DAV:  17    -0.963945641386E+03   -0.63098E-03   -0.80695E-03 23100   0.281E-01    0.740E-02
DAV:  18    -0.963946136809E+03   -0.49542E-03   -0.44671E-03 20310   0.176E-01    0.685E-02
DAV:  19    -0.963946601874E+03   -0.46506E-03   -0.40332E-03 19245   0.127E-01    0.521E-02
DAV:  20    -0.963946953515E+03   -0.35164E-03   -0.37816E-03 17685   0.958E-02    0.284E-02
DAV:  21    -0.963947353283E+03   -0.39977E-03   -0.36876E-03 14760   0.606E-02    0.206E-02
DAV:  22    -0.963947591247E+03   -0.23796E-03   -0.23733E-03 12555   0.471E-02    0.142E-02
DAV:  23    -0.963947744149E+03   -0.15290E-03   -0.14891E-03 12600   0.369E-02    0.119E-02
DAV:  24    -0.963947835150E+03   -0.91001E-04   -0.92995E-04 11775   0.337E-02    0.601E-03
DAV:  25    -0.963947887894E+03   -0.52744E-04   -0.53082E-04 11010   0.258E-02    0.373E-03
DAV:  26    -0.963947919222E+03   -0.31328E-04   -0.31980E-04 10545   0.206E-02    0.230E-03
DAV:  27    -0.963947937463E+03   -0.18242E-04   -0.18773E-04 10425   0.160E-02    0.198E-03
DAV:  28    -0.963947948034E+03   -0.10571E-04   -0.11759E-04 10110   0.151E-02    0.149E-03
DAV:  29    -0.963947955032E+03   -0.69975E-05   -0.74898E-05  9930   0.122E-02    0.882E-04
DAV:  30    -0.963947960267E+03   -0.52351E-05   -0.47087E-05  9795   0.103E-02
   1 F= -.96394796E+03 E0= -.96350759E+03  d E =-.880740E+00
 E-fermi :   7.1171
```

The root mean square force is 0.020 eV/Å. The levels within 0.45 eV of the Fermi level, measured from it, are:

```
Γ: −0.449 −0.406 −0.391 −0.373 −0.253 −0.157 −0.086 −0.061 −0.017 −0.012 −0.005 0.012 0.024 0.052 0.064 0.088 0.089 0.108 0.111 0.137 0.172 0.202 0.238 0.239 0.246 0.248 0.300 0.308 0.330 0.333 0.339 0.353 0.378 0.395 0.410 0.424 0.430
(0, 0.2, 0): −0.414 −0.391 −0.346 −0.301 −0.217 −0.160 −0.148 −0.124 −0.108 −0.103 −0.098 −0.082 −0.045 −0.029 −0.025 0.060 0.067 0.077 0.117 0.141 0.164 0.190 0.196 0.202 0.212 0.220 0.234 0.271 0.322 0.348 0.385 0.410 0.429
(0, 0.4, 0): −0.414 −0.396 −0.349 −0.325 −0.325 −0.297 −0.242 −0.233 −0.212 −0.131 −0.090 −0.080 −0.075 −0.053 −0.045 −0.014 0.025 0.051 0.081 0.082 0.114 0.210 0.225 0.287 0.304 0.308 0.316 0.324 0.331 0.351 0.354 0.358 0.381 0.401 0.436
(0.2, −0.4, 0): −0.414 −0.400 −0.356 −0.334 −0.297 −0.278 −0.258 −0.227 −0.172 −0.168 −0.137 −0.104 −0.070 −0.069 −0.028 −0.019 −0.005 0.109 0.127 0.135 0.173 0.179 0.209 0.227 0.269 0.281 0.355 0.356 0.398 0.406 0.438 0.440
(0.2, −0.2, 0): −0.447 −0.363 −0.361 −0.320 −0.305 −0.239 −0.215 −0.198 −0.143 −0.109 −0.096 −0.087 −0.076 −0.047 −0.042 −0.017 −0.011 0.014 0.083 0.109 0.143 0.150 0.154 0.190 0.205 0.272 0.275 0.317 0.367
(0.2, 0, 0): −0.413 −0.388 −0.344 −0.301 −0.217 −0.157 −0.141 −0.125 −0.108 −0.106 −0.099 −0.098 −0.051 −0.025 −0.013 0.067 0.071 0.077 0.104 0.141 0.164 0.188 0.196 0.197 0.218 0.219 0.243 0.270 0.312 0.346 0.390 0.409 0.429
(0.2, 0.2, 0): −0.366 −0.322 −0.303 −0.248 −0.238 −0.217 −0.214 −0.170 −0.138 −0.097 −0.077 −0.063 −0.052 −0.036 −0.019 0.040 0.073 0.101 0.113 0.134 0.141 0.176 0.191 0.200 0.221 0.240 0.274 0.360
(0.2, 0.4, 0): −0.414 −0.398 −0.352 −0.333 −0.301 −0.257 −0.237 −0.209 −0.167 −0.155 −0.135 −0.117 −0.085 −0.068 −0.020 −0.007 −0.003 0.113 0.121 0.135 0.180 0.184 0.230 0.235 0.277 0.280 0.324 0.355 0.393 0.396 0.403 0.438
(0.4, −0.4, 0): −0.427 −0.396 −0.385 −0.353 −0.322 −0.294 −0.266 −0.260 −0.224 −0.213 −0.176 −0.123 −0.118 −0.105 −0.070 −0.064 −0.043 −0.022 0.002 0.042 0.044 0.059 0.084 0.139 0.171 0.173 0.205 0.209 0.210 0.306 0.320 0.377 0.386 0.416
(0.4, −0.2, 0): −0.414 −0.403 −0.355 −0.334 −0.296 −0.278 −0.258 −0.231 −0.171 −0.165 −0.139 −0.104 −0.070 −0.068 −0.028 −0.015 −0.007 0.108 0.125 0.135 0.173 0.178 0.216 0.227 0.268 0.273 0.360 0.361 0.394 0.406 0.435 0.441 0.449
(0.4, 0, 0): −0.413 −0.396 −0.351 −0.325 −0.321 −0.294 −0.243 −0.241 −0.211 −0.119 −0.090 −0.088 −0.077 −0.051 −0.043 −0.018 0.025 0.059 0.074 0.081 0.115 0.210 0.225 0.285 0.304 0.308 0.317 0.324 0.330 0.354 0.357 0.359 0.382 0.401 0.435
(0.4, 0.2, 0): −0.414 −0.400 −0.352 −0.333 −0.300 −0.257 −0.236 −0.214 −0.166 −0.149 −0.138 −0.117 −0.085 −0.067 −0.022 −0.008 −0.004 0.113 0.126 0.135 0.179 0.180 0.230 0.241 0.276 0.281 0.308 0.362 0.389 0.403 0.410 0.442
(0.4, 0.4, 0): −0.431 −0.382 −0.376 −0.370 −0.323 −0.291 −0.265 −0.235 −0.214 −0.167 −0.146 −0.128 −0.112 −0.108 −0.079 −0.054 −0.036 −0.029 −0.003 0.027 0.040 0.047 0.085 0.133 0.172 0.172 0.208 0.215 0.235 0.286 0.323 0.336 0.393 0.415 0.422
```

With Gaussians of 0.15 eV this mesh has n = 38.6193 states per eV and spin, and its pairs of different states have the weight P = 1431.9575 per eV².

As an example of the elements, these are the sizes in meV of pattern 1's ΔH among the levels nearest the Fermi level at (0.4, 0.4, 0), which lie at −0.036, −0.029, −0.003, 0.027, 0.040 and 0.047 eV:

```
Group 1
   1.05    0.00    0.13    0.00    0.00    1.98
   0.00    1.45    0.00    1.74    2.53    0.00
   0.13    0.00    2.26    0.00    0.00    0.16
   0.00    1.74    0.00    0.69    0.31    0.00
   0.00    2.53    0.00    0.31    1.31    0.00
   1.98    0.00    0.16    0.00    0.00    0.55
Group 2
   2.95    4.22    0.29    4.28    1.81    0.54
   4.22    0.55    2.55    1.87    1.03    3.57
   0.29    2.55    0.96    5.27    3.24    0.10
   4.28    1.87    5.27    0.30    1.27    4.10
   1.81    1.03    3.24    1.27    0.70    4.95
   0.54    3.57    0.10    4.10    4.95    0.19
Group 3
   1.72    2.01    0.52    0.55    2.94    1.78
   2.01    4.04    3.19    1.74    2.77    4.02
   0.52    3.19    8.33    0.24    3.13    2.15
   0.55    1.74    0.24    3.43    0.60    2.20
   2.94    2.77    3.13    0.60    2.19    2.14
   1.78    4.02    2.15    2.20    2.14    3.59
Group 4
   1.00    9.03    1.27   12.08    1.64    6.50
   9.03    0.47    3.64    2.18    6.10    1.30
   1.27    3.64    1.64    3.91    4.03    3.85
  12.08    2.18    3.91    1.90    1.86   12.93
   1.64    6.10    4.03    1.86    2.28    6.28
   6.50    1.30    3.85   12.93    6.28    3.87
Group 5
   1.26    4.57    2.97    3.96    3.65    2.09
   4.57    2.91    1.39    1.56    0.94    2.08
   2.97    1.39    0.75    4.05    3.20    3.94
   3.96    1.56    4.05    0.95    1.31    5.76
   3.65    0.94    3.20    1.31    0.53    4.33
   2.09    2.08    3.94    5.76    4.33    4.15
```

Pattern 1. VASP's last line for each group, forward and then reversed:

```
   1 F= -.96394072E+03 E0= -.96349980E+03  d E =-.881836E+00
   1 F= -.96394551E+03 E0= -.96350582E+03  d E =-.879389E+00
   1 F= -.96393126E+03 E0= -.96349102E+03  d E =-.880492E+00
   1 F= -.96393137E+03 E0= -.96349079E+03  d E =-.881161E+00
   1 F= -.96390702E+03 E0= -.96346617E+03  d E =-.881694E+00
   1 F= -.96390749E+03 E0= -.96346787E+03  d E =-.879252E+00
   1 F= -.96384072E+03 E0= -.96339764E+03  d E =-.886163E+00
   1 F= -.96384572E+03 E0= -.96340954E+03  d E =-.872361E+00
   1 F= -.96386321E+03 E0= -.96342272E+03  d E =-.880979E+00
   1 F= -.96385203E+03 E0= -.96341284E+03  d E =-.878379E+00
```

| Group | A² (meV) | DFT's work (meV) | S (meV²/eV²) | D (meV²) | Mean square (meV²) | Its λ |
| --- | --- | --- | --- | --- | --- | --- |
| 1 | 1.9539 | 16.37 | 1983.160 | 3.130 | 1.455 | 0.0212 |
| 2 | 0.9859 | 35.40 | 7192.566 | 1.063 | 4.865 | 0.1573 |
| 3 | 1.4572 | 82.92 | 9608.781 | 4.892 | 6.638 | 0.1534 |
| 4 | 2.8786 | 209.27 | 25641.053 | 18.709 | 17.938 | 0.2017 |
| 5 | 3.2150 | 181.14 | 19231.921 | 12.593 | 13.397 | 0.1463 |

Pattern 3. VASP's last line for each group, forward and then reversed:

```
   1 F= -.96394611E+03 E0= -.96350635E+03  d E =-.879508E+00
   1 F= -.96394235E+03 E0= -.96350154E+03  d E =-.881617E+00
   1 F= -.96393035E+03 E0= -.96349048E+03  d E =-.879745E+00
   1 F= -.96392854E+03 E0= -.96348750E+03  d E =-.882067E+00
   1 F= -.96387731E+03 E0= -.96343698E+03  d E =-.880656E+00
   1 F= -.96388213E+03 E0= -.96344177E+03  d E =-.880706E+00
   1 F= -.96386014E+03 E0= -.96341819E+03  d E =-.883890E+00
   1 F= -.96385470E+03 E0= -.96341674E+03  d E =-.875924E+00
   1 F= -.96384204E+03 E0= -.96340251E+03  d E =-.879067E+00
   1 F= -.96384428E+03 E0= -.96340590E+03  d E =-.876757E+00
```

| Group | A² (meV) | DFT's work (meV) | S (meV²/eV²) | D (meV²) | Mean square (meV²) | Its λ |
| --- | --- | --- | --- | --- | --- | --- |
| 1 | 1.2083 | 9.35 | 1756.678 | 2.129 | 1.263 | 0.0298 |
| 2 | 1.1147 | 37.66 | 6225.707 | 1.233 | 4.223 | 0.1208 |
| 3 | 2.3876 | 141.28 | 13638.483 | 4.345 | 9.318 | 0.1314 |
| 4 | 2.3053 | 181.64 | 23417.182 | 20.709 | 16.527 | 0.2321 |
| 5 | 3.8320 | 210.52 | 23410.832 | 11.662 | 16.162 | 0.1481 |

Here N = 2 × 19.1570 = 38.3139 per eV, which is kept at every width. Pattern 2 wasn't run to its end, and isn't used. Averaged over the patterns:

| Group | r | Frequency times √r (THz) | λ at 0.05 eV | λ at 0.1 eV | λ at 0.15 eV | λ at 0.2 eV | λ at 0.3 eV |
| --- | --- | --- | --- | --- | --- | --- | --- |
| 1 | 1.343 | 1.04 | 0.0295 | 0.0283 | 0.0255 | 0.0236 | 0.0211 |
| 2 | 1.202 | 2.47 | 0.1293 | 0.1363 | 0.1391 | 0.1448 | 0.1557 |
| 3 | 1.138 | 4.09 | 0.1618 | 0.1451 | 0.1424 | 0.1448 | 0.1496 |
| 4 | 1.184 | 5.74 | 0.2006 | 0.2213 | 0.2169 | 0.2122 | 0.2087 |
| 5 | 1.091 | 7.34 | 0.1524 | 0.1519 | 0.1472 | 0.1434 | 0.1386 |
| Sum |  |  | 0.6736 | 0.6829 | 0.6711 | 0.6689 | 0.6737 |

### The coupling and the temperature

| Gaussians' width (eV) | States per eV and atom at the Fermi level | λ in 68 atoms, at a fixed density of states |
| --- | --- | --- |
| 0.05 | 1.0619 | 0.674 |
| 0.1 | 1.1314 | 0.683 |
| 0.15 | 1.1269 | 0.671 |
| 0.2 | 1.1151 | 0.669 |
| 0.3 | 1.1031 | 0.674 |

The main supercell's patterns give 0.680 and 0.662 at 0.15 eV, and their mean is λ = 0.671. Each group's standard deviation over the patterns, as a share of its mean, is 0.24, 0.19, 0.11, 0.10 and 0.01. Times its part of λ and over √2, these give 0.0043, 0.0183, 0.0110, 0.0152 and 0.0009, which in quadrature are the sampling error. The other errors are the average's largest change over the widths at which its mesh keeps half its density of states, and the density of states' largest change with the width:

| Sampling | Difference from the smaller cell, its sampling included | Gaussians' width in the average | In the density of states | In quadrature |
| --- | --- | --- | --- | --- |
| 0.027 | not tested | 0.012 | 0.039 | 0.048 |

At 47.99 K for each THz the groups' frequencies are 50, 119, 196, 275 and 352 K. Weighted by their parts of λ, their logarithmic mean is ω_log = 213 K and their root mean square is ω₂ = 251 K.

Allen and Dynes's formula is Tc = f₁ f₂ (ω_log/1.2) exp[−1.04 (1 + λ)/(λ − μ* (1 + 0.62 λ))], with f₁ = [1 + (λ/(2.46 (1 + 3.8 μ*)))^(3/2)]^(1/3) and f₂ = 1 + (ω₂/ω_log − 1) λ²/(λ² + (1.82 (1 + 6.3 μ*) ω₂/ω_log)²). It is zero where the denominator isn't positive. For μ* = 0.1 the denominator is 0.529, f₁ = 1.028 and f₂ = 1.006. In K, at λ and at the two ends of its bar:

| Coulomb repulsion μ*, a setting | At λ = 0.67 | At λ = 0.62 | At λ = 0.72 |
| --- | --- | --- | --- |
| 0 | 14.1 | 12.5 | 15.8 |
| 0.1 | 6.9 | 5.6 | 8.2 |
| 0.13 | 5.2 | 4.0 | 6.3 |
| 0.16 | 3.7 | 2.7 | 4.7 |

The electrons' heat capacity is γT, with γ = (π²k²/3) × 1.1269 per eV and atom × (1 + λ) = 4.439 mJ/K² for a mole of atoms.

The density's relative error, 0.058, moves both factors, and λ's other errors come to 0.029, so γ's bar is 2.656 × √(0.029² + [0.058 × (1 + 2λ)]²) = 0.367 mJ/K².

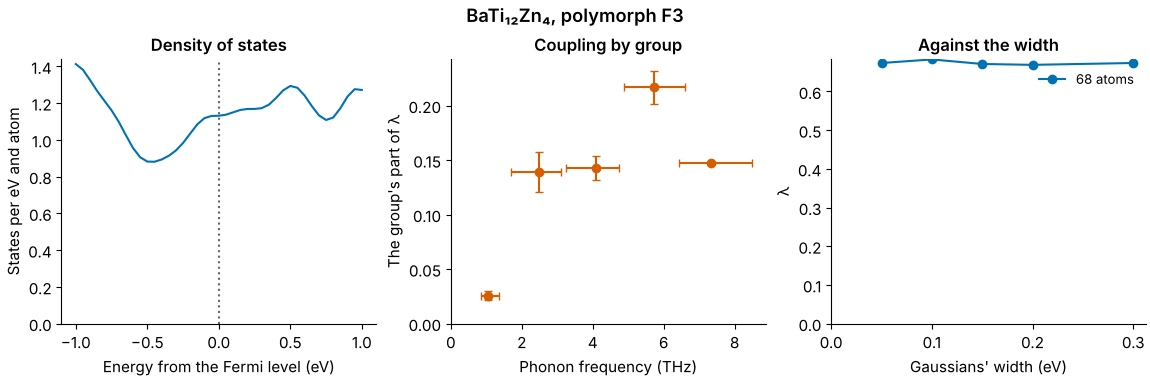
The density of states of both spins, with Gaussians of 0.1 eV (left). Each group of phonons' part of the coupling λ in the main supercell, with its range of frequencies and its sampling error (middle). The whole of λ against the width of the Gaussians that stand for the Fermi surface, at a fixed density of states (right).

### Limits

The main supercell holds 2 of the phonons' wave vectors.

A supercell of 136 atoms wasn't run, so λ's change with the cell's size is untested.

The Coulomb repulsion μ* wasn't calculated, so the temperature is given for several settings, and always with the same mean phonon.

Every mode takes its group's mean correction to the stiffness, though the coupling itself softens the modes that couple most. Using the mean therefore tends to underestimate λ, which no bar covers.

The theory is isotropic and harmonic. Spin polarisation, spin fluctuations and spin–orbit coupling are left out, and no bar covers those or the functional's error.

Relaxed in PET-MAD the atoms moved by up to 0.14 Å, so its curvatures were taken at DFT's positions.

### Wall time and hardware

Phonons by finite displacements in PET-MAD, supercells of 136 and 68 atoms: 180 s of wall time on 16 virtual x86-64 CPUs (AMD EPYC), loading included
VASP, r²SCAN+rVV10, 34 atoms on 144 wave vectors: 4898 s of wall time on 60 virtual x86-64 CPUs
VASP, r²SCAN+rVV10, displaced supercell of 68 atoms on 13 wave vectors: a median of 2787 s of wall time each over 20 runs, on 60 virtual x86-64 CPUs

## Molecular dynamics of BaTi12Zn4, polymorph F3

Classical molecular dynamics in a learned interatomic potential, by velocity Verlet with stochastic rescaling of the velocities and of the cell, which sample the constant-temperature, constant-pressure ensemble. It asks whether the structure survives heat, where it melts, and how its atoms move. The nuclei are classical, which overstates the heat capacity and the expansion of light or stiffly bound atoms near room temperature, and understates their motion. The potential has no explicit electrons. The runs last tens of picoseconds in small boxes, so surviving them shows that nothing happens quickly, and says nothing of slow decomposition.

Polymorph F3 has several orderings. Those run were F3-62 (78%) and F3-1 (20%), with the shares that they stand for at 300 K, by which the averages are weighted. No run is long enough for the orderings to come to equilibrium, so each keeps the one that it began with unless atoms are seen to move.

### Ordering F3-62

#### The box

Relaxed again in the learned potential, the cell has 34 atoms, with a = 4.113, b = 4.113 and c = 38.890 Å, α = 93.0°, β = 92.9° and γ = 90.0°. Its volume is 19.299 Å³ per atom, 2.8% more than in r²SCAN+rVV10. This is the smallest cell with its shortest edges, and all directions below refer to it.

| Atom | Element | x | y | z |
| --- | --- | --- | --- | --- |
| 1 | Ti | 0.7184 | 0.7173 | 0.4346 |
| 2 | Ti | 0.7936 | 0.2944 | 0.5888 |
| 3 | Zn | 0.3169 | 0.3183 | 0.6367 |
| 4 | Zn | 0.3888 | 0.8922 | 0.7843 |
| 5 | Ti | 0.4121 | 0.4162 | 0.8323 |
| 6 | Ti | 0.4887 | 0.9952 | 0.9903 |
| 7 | Ba | 0.5318 | 0.5409 | 0.0817 |
| 8 | Ti | 0.6684 | 0.6657 | 0.3315 |
| 9 | Zn | 0.6936 | 0.1918 | 0.3835 |
| 10 | Zn | 0.7433 | 0.2428 | 0.4856 |
| 11 | Ti | 0.7685 | 0.7686 | 0.5373 |
| 12 | Ti | 0.3404 | 0.8425 | 0.6849 |
| 13 | Ti | 0.4375 | 0.9423 | 0.8845 |
| 14 | Ti | 0.3652 | 0.3680 | 0.7359 |
| 15 | Ti | 0.4640 | 0.4696 | 0.9392 |
| 16 | Zn | 0.0115 | 0.0191 | 0.0381 |
| 17 | Ti | 0.6439 | 0.1404 | 0.2808 |
| 18 | Ti | 0.2184 | 0.2173 | 0.4345 |
| 19 | Ti | 0.2934 | 0.7942 | 0.5883 |
| 20 | Zn | 0.8169 | 0.8183 | 0.6367 |
| 21 | Zn | 0.8888 | 0.3922 | 0.7843 |
| 22 | Ti | 0.9121 | 0.9162 | 0.8324 |
| 23 | Ti | 0.9887 | 0.4952 | 0.9903 |
| 24 | Ba | 0.6008 | 0.5948 | 0.1896 |
| 25 | Ti | 0.1685 | 0.1659 | 0.3317 |
| 26 | Ti | 0.1943 | 0.6925 | 0.3850 |
| 27 | Ti | 0.2426 | 0.7421 | 0.4842 |
| 28 | Ti | 0.2685 | 0.2686 | 0.5373 |
| 29 | Ti | 0.8404 | 0.3425 | 0.6849 |
| 30 | Ti | 0.9375 | 0.4423 | 0.8845 |
| 31 | Ti | 0.8652 | 0.8680 | 0.7359 |
| 32 | Ti | 0.9638 | 0.9694 | 0.9388 |
| 33 | Zn | 0.1211 | 0.1165 | 0.2331 |
| 34 | Ti | 0.1442 | 0.6407 | 0.2814 |

It was repeated 3×3×1 times, which gives 306 atoms and a box 12.3 Å wide at its narrowest. The time step was 3 fs, set by the lightest atom.

#### Heating until it flows

Three independent runs began at 100 K and were heated at 20 K/ps at zero pressure, with the cell free to change size and shape. The first run's table has every element. Each row is a mean over 2 ps. An element's order is the projection of its 20 strongest Bragg amplitudes on those of the crystal at rest, Re Σ F(hkl) F₀(hkl)* / Σ |F₀(hkl)|². Vibration lowers it gently, and melting takes it to 0. Its move is the mean squared shift, in Å², of its atoms' mean positions since two rows before. The order counts as lost from where its mean over the atoms stays under 0.25, which sliding layers or turning groups can bring about too. The box flows from where every element's move stays over 1.5 Å².

| T (K) | Enthalpy (meV/atom) | V (Å³/atom) | Ti order | Zn order | Ba order | Mean order | Ti move | Zn move | Ba move |
| --- | --- | --- | --- | --- | --- | --- | --- | --- | --- |
| 120 | 0.0 | 19.252 | 0.67 | 0.83 | 0.73 | 0.71 | 0.00 | 0.00 | 0.00 |
| 160 | 7.9 | 19.107 | 0.45 | 0.69 | 0.39 | 0.50 | 0.12 | 0.12 | 0.40 |
| 199 | 18.7 | 19.116 | 0.43 | 0.68 | 0.37 | 0.49 | 0.12 | 0.12 | 0.41 |
| 239 | 28.1 | 19.085 | 0.41 | 0.65 | 0.33 | 0.46 | 0.00 | 0.00 | 0.01 |
| 279 | 37.5 | 19.199 | 0.42 | 0.66 | 0.34 | 0.47 | 0.00 | 0.00 | 0.00 |
| 319 | 46.2 | 19.212 | 0.40 | 0.65 | 0.32 | 0.45 | 0.00 | 0.00 | 0.00 |
| 358 | 61.3 | 19.236 | 0.41 | 0.66 | 0.34 | 0.47 | 0.00 | 0.00 | 0.00 |
| 398 | 71.4 | 19.247 | 0.39 | 0.64 | 0.32 | 0.44 | 0.00 | 0.00 | 0.00 |
| 438 | 85.0 | 19.237 | 0.42 | 0.66 | 0.36 | 0.47 | 0.00 | 0.00 | 0.00 |
| 478 | 90.1 | 19.218 | 0.41 | 0.65 | 0.35 | 0.47 | 0.00 | 0.00 | 0.00 |
| 518 | 103.4 | 19.350 | 0.38 | 0.64 | 0.31 | 0.44 | 0.00 | 0.00 | 0.01 |
| 557 | 114.0 | 19.395 | 0.40 | 0.65 | 0.34 | 0.45 | 0.00 | 0.00 | 0.00 |
| 597 | 118.1 | 19.410 | 0.40 | 0.64 | 0.32 | 0.45 | 0.00 | 0.00 | 0.01 |
| 637 | 130.0 | 19.372 | 0.43 | 0.67 | 0.38 | 0.49 | 0.01 | 0.01 | 0.01 |
| 677 | 148.1 | 19.448 | 0.39 | 0.64 | 0.34 | 0.44 | 0.01 | 0.01 | 0.02 |
| 716 | 150.7 | 19.457 | 0.41 | 0.66 | 0.35 | 0.47 | 0.00 | 0.00 | 0.00 |
| 756 | 168.4 | 19.423 | 0.38 | 0.63 | 0.32 | 0.44 | 0.00 | 0.00 | 0.01 |
| 796 | 175.4 | 19.512 | 0.37 | 0.62 | 0.30 | 0.42 | 0.01 | 0.01 | 0.03 |
| 836 | 186.8 | 19.549 | 0.39 | 0.64 | 0.34 | 0.45 | 0.00 | 0.00 | 0.01 |
| 876 | 204.8 | 19.534 | 0.39 | 0.64 | 0.33 | 0.45 | 0.00 | 0.00 | 0.01 |
| 915 | 203.8 | 19.506 | 0.38 | 0.62 | 0.33 | 0.44 | 0.01 | 0.01 | 0.02 |
| 955 | 221.3 | 19.467 | 0.33 | 0.57 | 0.24 | 0.38 | 0.01 | 0.01 | 0.03 |
| 995 | 232.6 | 19.630 | 0.36 | 0.62 | 0.31 | 0.42 | 0.01 | 0.02 | 0.03 |
| 1035 | 239.1 | 19.599 | 0.38 | 0.64 | 0.34 | 0.44 | 0.01 | 0.01 | 0.03 |
| 1074 | 268.2 | 19.803 | 0.40 | 0.65 | 0.34 | 0.45 | 0.03 | 0.03 | 0.06 |
| 1114 | 275.5 | 19.717 | 0.41 | 0.65 | 0.38 | 0.46 | 0.00 | 0.01 | 0.01 |
| 1154 | 279.0 | 19.765 | 0.37 | 0.63 | 0.30 | 0.42 | 0.01 | 0.01 | 0.01 |
| 1194 | 294.5 | 19.687 | 0.36 | 0.62 | 0.31 | 0.42 | 0.01 | 0.01 | 0.04 |
| 1234 | 312.4 | 20.028 | 0.39 | 0.64 | 0.35 | 0.45 | 0.01 | 0.01 | 0.04 |
| 1273 | 306.5 | 19.705 | 0.37 | 0.61 | 0.32 | 0.42 | 0.00 | 0.01 | 0.02 |
| 1313 | 330.2 | 19.929 | 0.39 | 0.64 | 0.36 | 0.45 | 0.01 | 0.11 | 0.08 |
| 1353 | 344.9 | 19.827 | 0.33 | 0.60 | 0.28 | 0.39 | 0.01 | 0.11 | 0.13 |
| 1393 | 353.8 | 19.979 | 0.41 | 0.65 | 0.38 | 0.46 | 0.01 | 0.06 | 0.05 |
| 1433 | 356.4 | 19.927 | 0.40 | 0.64 | 0.35 | 0.45 | 0.04 | 0.13 | 0.19 |
| 1472 | 384.6 | 19.862 | 0.43 | 0.65 | 0.39 | 0.48 | 0.03 | 0.04 | 0.09 |
| 1512 | 391.2 | 19.995 | 0.38 | 0.63 | 0.35 | 0.44 | 0.01 | 0.10 | 0.13 |
| 1552 | 411.4 | 20.281 | 0.38 | 0.62 | 0.27 | 0.43 | 0.04 | 0.52 | 0.85 |
| 1592 | 434.8 | 20.284 | 0.29 | 0.57 | 0.12 | 0.35 | 0.08 | 1.27 | 5.44 |
| 1631 | 450.1 | 20.496 | 0.24 | 0.54 | 0.10 | 0.30 | 0.18 | 1.20 | 8.29 |
| 1671 | 475.8 | 20.275 | 0.21 | 0.51 | 0.18 | 0.28 | 0.46 | 1.39 | 7.77 |
| 1711 | 481.9 | 20.255 | 0.32 | 0.59 | 0.09 | 0.37 | 0.56 | 1.94 | 7.95 |
| 1751 | 489.8 | 20.337 | 0.30 | 0.57 | 0.03 | 0.35 | 0.27 | 2.10 | 3.41 |
| 1791 | 521.7 | 20.700 | 0.20 | 0.48 | 0.11 | 0.26 | 0.59 | 2.54 | 10.94 |
| 1830 | 540.8 | 20.791 | 0.16 | 0.47 | 0.15 | 0.23 | 0.95 | 4.08 | 13.15 |
| 1870 | 567.3 | 20.668 | 0.23 | 0.52 | 0.15 | 0.29 | 1.56 | 4.81 | 12.82 |
| 1910 | 575.2 | 20.609 | 0.30 | 0.55 | 0.14 | 0.35 | 2.19 | 6.01 | 16.29 |
| 1950 | 583.9 | 20.563 | 0.28 | 0.53 | 0.19 | 0.33 | 3.15 | 4.97 | 11.16 |
| 1989 | 625.2 | 20.829 | 0.13 | 0.37 | 0.14 | 0.19 | 3.65 | 4.32 | 6.47 |
| 2029 | 668.5 | 21.155 | 0.10 | 0.34 | 0.17 | 0.16 | 6.02 | 5.68 | 32.64 |
| 2069 | 684.3 | 21.171 | 0.07 | 0.20 | 0.13 | 0.11 | 6.21 | 7.49 | 25.48 |
| 2109 | 726.8 | 21.529 | 0.02 | 0.10 | 0.14 | 0.04 | 7.16 | 13.33 | 14.05 |
| 2149 | 723.7 | 21.040 | 0.00 | 0.01 | 0.18 | 0.01 | 11.52 | 17.44 | 15.77 |
| 2188 | 746.4 | 21.517 | 0.01 | 0.00 | 0.11 | 0.01 | 12.11 | 18.86 | 20.26 |
| 2228 | 760.5 | 21.392 | 0.00 | 0.01 | 0.10 | 0.01 | 9.97 | 16.59 | 19.21 |

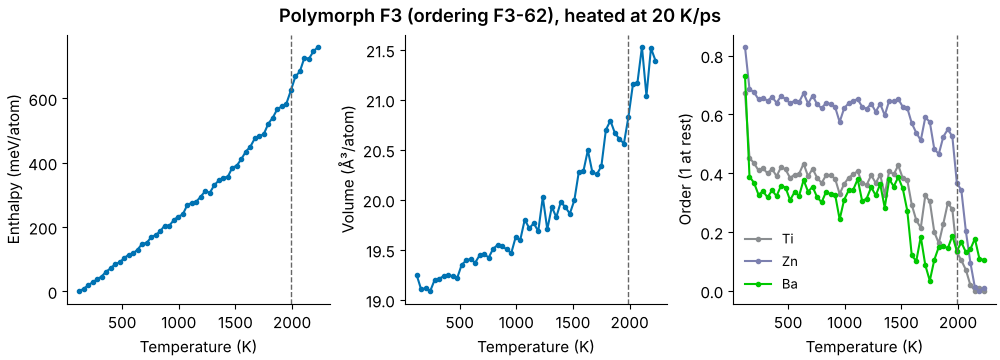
The enthalpy (from the first point), volume and each element's order as polymorph F3 (ordering F3-62) is heated at 20 K/ps in the learned potential. The dashed line, at 1989 K, is where the order's mean over the atoms falls under 0.25 for good.

Heated at 20 K/ps, the crystal lost its order at about 1989 K, and all its atoms flowed from about 1870 K. A perfect crystal with no surface superheats at this rate, so it would melt below where it flowed.

Another run, with the order's mean over the atoms, and the least move among the elements:

| T (K) | Enthalpy (meV/atom) | V (Å³/atom) | Mean order | Move |
| --- | --- | --- | --- | --- |
| 120 | 0.0 | 19.185 | 0.61 | 0.00 |
| 160 | 6.8 | 19.103 | 0.48 | 0.03 |
| 199 | 18.6 | 19.064 | 0.47 | 0.04 |
| 239 | 28.9 | 19.207 | 0.48 | 0.00 |
| 279 | 39.4 | 19.214 | 0.45 | 0.00 |
| 319 | 45.8 | 19.173 | 0.48 | 0.00 |
| 358 | 57.5 | 19.196 | 0.46 | 0.00 |
| 398 | 71.5 | 19.224 | 0.44 | 0.00 |
| 438 | 81.0 | 19.372 | 0.46 | 0.00 |
| 478 | 92.3 | 19.286 | 0.48 | 0.00 |
| 518 | 98.8 | 19.250 | 0.47 | 0.01 |
| 557 | 113.8 | 19.278 | 0.48 | 0.00 |
| 597 | 126.0 | 19.429 | 0.48 | 0.00 |
| 637 | 137.9 | 19.526 | 0.45 | 0.01 |
| 677 | 139.4 | 19.345 | 0.47 | 0.00 |
| 716 | 151.8 | 19.428 | 0.46 | 0.00 |
| 756 | 168.5 | 19.439 | 0.44 | 0.00 |
| 796 | 183.8 | 19.465 | 0.44 | 0.00 |
| 836 | 193.9 | 19.563 | 0.48 | 0.02 |
| 876 | 203.4 | 19.578 | 0.47 | 0.00 |
| 915 | 217.6 | 19.586 | 0.40 | 0.03 |
| 955 | 229.0 | 19.707 | 0.41 | 0.01 |
| 995 | 232.6 | 19.687 | 0.40 | 0.00 |
| 1035 | 256.4 | 19.838 | 0.35 | 0.01 |
| 1074 | 256.6 | 19.810 | 0.46 | 0.02 |
| 1114 | 271.9 | 19.750 | 0.44 | 0.03 |
| 1154 | 281.6 | 19.803 | 0.40 | 0.02 |
| 1194 | 285.5 | 19.764 | 0.43 | 0.00 |
| 1234 | 309.6 | 19.701 | 0.42 | 0.01 |
| 1273 | 321.9 | 19.704 | 0.40 | 0.00 |
| 1313 | 326.9 | 19.881 | 0.43 | 0.01 |
| 1353 | 328.8 | 19.942 | 0.43 | 0.01 |
| 1393 | 340.9 | 19.888 | 0.37 | 0.02 |
| 1433 | 359.3 | 19.930 | 0.37 | 0.02 |
| 1472 | 387.5 | 20.097 | 0.38 | 0.03 |
| 1512 | 398.4 | 20.079 | 0.46 | 0.05 |
| 1552 | 405.8 | 20.059 | 0.45 | 0.06 |
| 1592 | 414.9 | 20.242 | 0.40 | 0.04 |
| 1631 | 434.6 | 20.120 | 0.38 | 0.09 |
| 1671 | 459.9 | 20.275 | 0.24 | 0.19 |
| 1711 | 482.6 | 20.373 | 0.25 | 0.16 |
| 1751 | 478.5 | 20.384 | 0.24 | 0.09 |
| 1791 | 499.9 | 20.621 | 0.23 | 0.20 |
| 1830 | 538.0 | 20.580 | 0.19 | 0.48 |
| 1870 | 536.7 | 20.363 | 0.20 | 0.70 |
| 1910 | 585.5 | 20.732 | 0.19 | 1.09 |
| 1950 | 603.4 | 20.940 | 0.19 | 2.86 |
| 1989 | 639.7 | 20.862 | 0.18 | 3.35 |
| 2029 | 664.8 | 20.867 | 0.10 | 3.79 |
| 2069 | 715.1 | 20.870 | 0.04 | 5.89 |
| 2109 | 737.8 | 21.274 | 0.03 | 10.52 |
| 2149 | 741.5 | 21.195 | 0.00 | 13.89 |
| 2188 | 743.6 | 21.384 | 0.01 | 14.80 |

Another run, with the order's mean over the atoms, and the least move among the elements:

| T (K) | Enthalpy (meV/atom) | V (Å³/atom) | Mean order | Move |
| --- | --- | --- | --- | --- |
| 120 | 0.0 | 19.182 | 0.68 | 0.00 |
| 160 | 7.2 | 19.126 | 0.48 | 0.04 |
| 199 | 18.7 | 19.148 | 0.48 | 0.04 |
| 239 | 30.1 | 19.159 | 0.46 | 0.00 |
| 279 | 39.4 | 19.181 | 0.47 | 0.00 |
| 319 | 50.7 | 19.216 | 0.46 | 0.00 |
| 358 | 58.6 | 19.165 | 0.45 | 0.00 |
| 398 | 69.7 | 19.205 | 0.46 | 0.00 |
| 438 | 79.1 | 19.292 | 0.45 | 0.00 |
| 478 | 91.4 | 19.265 | 0.45 | 0.00 |
| 518 | 101.3 | 19.374 | 0.44 | 0.00 |
| 557 | 116.2 | 19.443 | 0.44 | 0.00 |
| 597 | 128.7 | 19.406 | 0.47 | 0.00 |
| 637 | 143.8 | 19.421 | 0.46 | 0.00 |
| 677 | 152.0 | 19.352 | 0.45 | 0.00 |
| 716 | 161.5 | 19.365 | 0.47 | 0.00 |
| 756 | 170.1 | 19.548 | 0.45 | 0.00 |
| 796 | 176.1 | 19.538 | 0.41 | 0.02 |
| 836 | 188.8 | 19.597 | 0.45 | 0.01 |
| 876 | 209.2 | 19.572 | 0.47 | 0.02 |
| 915 | 213.2 | 19.632 | 0.45 | 0.00 |
| 955 | 216.6 | 19.551 | 0.40 | 0.02 |
| 995 | 235.8 | 19.566 | 0.40 | 0.01 |
| 1035 | 248.0 | 19.611 | 0.43 | 0.01 |
| 1074 | 247.4 | 19.593 | 0.42 | 0.00 |
| 1114 | 266.2 | 19.675 | 0.40 | 0.00 |
| 1154 | 279.2 | 19.781 | 0.39 | 0.03 |
| 1194 | 300.5 | 19.829 | 0.40 | 0.00 |
| 1234 | 305.2 | 19.803 | 0.42 | 0.03 |
| 1273 | 311.5 | 19.725 | 0.42 | 0.01 |
| 1313 | 331.4 | 19.706 | 0.39 | 0.01 |
| 1353 | 343.6 | 19.804 | 0.38 | 0.01 |
| 1393 | 343.0 | 19.839 | 0.41 | 0.02 |
| 1433 | 350.5 | 20.015 | 0.45 | 0.02 |
| 1472 | 369.6 | 20.075 | 0.50 | 0.06 |
| 1512 | 383.4 | 20.051 | 0.45 | 0.01 |
| 1552 | 410.7 | 20.201 | 0.65 | 0.19 |
| 1592 | 419.2 | 20.261 | 0.70 | 0.27 |
| 1631 | 440.8 | 20.413 | 0.67 | 0.14 |
| 1671 | 452.6 | 20.485 | 0.60 | 0.22 |
| 1711 | 473.5 | 20.492 | 0.58 | 0.11 |
| 1751 | 469.8 | 20.211 | 0.52 | 0.12 |
| 1791 | 501.1 | 20.600 | 0.58 | 0.11 |
| 1830 | 504.9 | 20.301 | 0.57 | 0.26 |
| 1870 | 541.3 | 20.391 | 0.52 | 0.36 |
| 1910 | 530.2 | 20.602 | 0.51 | 0.36 |
| 1950 | 563.6 | 21.027 | 0.46 | 0.51 |
| 1989 | 620.4 | 21.117 | 0.37 | 1.74 |
| 2029 | 649.4 | 21.345 | 0.26 | 3.38 |
| 2069 | 675.8 | 21.345 | 0.24 | 5.95 |
| 2109 | 725.3 | 21.210 | 0.12 | 6.05 |
| 2149 | 737.6 | 21.170 | 0.02 | 8.14 |
| 2188 | 757.0 | 21.401 | 0.01 | 9.61 |
| 2228 | 784.6 | 21.574 | 0.03 | 11.58 |
| 2268 | 799.2 | 21.546 | 0.01 | 13.05 |

Read in the same way, the runs give:

| Run | Order lost (K) | Flows (K) |
| --- | --- | --- |
| 1 | 1989 | 1870 |
| 2 | 1671 | 1950 |
| 3 | 2069 | 1989 |

Over 3 independent heating runs the order was lost at 1910 ± 122 K. That error is the runs' scatter, and leaves out the potential's own. It is the standard error of the mean, or half the step between rows if that is larger.

#### The crystal beside its own melt

A second copy of the box was melted, and cooled to 1430 K. That melt and the crystal were each followed there for 8 ps at zero pressure. The enthalpy is from the crystal at rest. Errors are from five blocks, and are doubled, since blocks so short are correlated.

|  | Enthalpy (meV/atom) | V (Å³/atom) |
| --- | --- | --- |
| Crystal | 393.5 ± 9.8 | 19.860 ± 0.071 |
| Melt | 509.0 ± 13.9 | 20.674 ± 0.071 |

So the heat of melting at that temperature is 509.0 − 393.5 = 115 ± 17 meV per atom, and the volume changes by 20.674/19.860 − 1 = 4%. A melt that is thick at that temperature may not have had time to settle, which those errors leave out.

A surface takes away the barrier to melting, so such a melt was stacked on a slab of the crystal 79.1 Å thick, cut across the c axis where that leaves the least dipole. That gave 918 atoms, 121.1 Å long, with two interfaces of 154 Å². Copies settled for 4 ps at each temperature and then ran for 40 ps at zero pressure. Melting takes up heat and freezing gives it out, so the enthalpy shows which side grows. The table has it in meV per atom, from the mean of each run's first three values.

| Time (ps) | 1160 K | 1300 K | 1450 K | 1590 K | 1740 K | 1880 K |
| --- | --- | --- | --- | --- | --- | --- |
| 1 | 4.6 | 0.4 | -7.6 | -0.2 | -4.9 | -10.6 |
| 3 | 3.3 | 2.7 | 4.1 | -4.7 | -0.1 | 6.4 |
| 5 | -7.9 | -3.1 | 3.6 | 4.9 | 5.0 | 4.2 |
| 7 | 3.1 | -6.3 | 7.2 | -1.0 | 3.8 | 0.5 |
| 9 | 5.3 | -8.7 | 6.6 | 10.0 | -6.2 | 5.0 |
| 11 | 0.9 | -8.6 | 3.2 | 2.5 | -2.3 | -3.4 |
| 13 | -2.3 | -4.4 | 1.9 | -2.3 | 8.9 | 12.1 |
| 15 | -3.1 | -9.9 | 4.9 | 6.2 | 2.9 | 11.4 |
| 17 | -2.4 | -5.6 | 2.9 | 12.5 | 10.7 | 23.5 |
| 19 | 3.5 | -11.1 | -4.0 | 10.1 | 11.1 | 22.1 |
| 21 | 4.5 | -11.0 | 5.2 | 2.2 | 14.6 | 30.7 |
| 23 | 0.3 | -10.7 | -6.4 | 10.0 | 18.3 | 28.3 |
| 25 | -1.8 | 0.4 | 6.2 | 10.7 | 18.4 | 38.8 |
| 27 | -2.7 | -5.6 | 4.7 | 4.7 | 11.6 | 26.7 |
| 29 | 3.0 | 0.0 | 5.2 | 15.5 | 5.8 | 25.5 |
| 31 | -3.2 | -2.2 | 4.6 | 6.2 | 21.9 | 36.1 |
| 33 | -3.4 | -1.1 | 4.0 | 16.7 | 25.0 | 42.4 |
| 35 | 1.1 | 0.0 | -3.7 | 0.3 | 28.1 | 41.6 |
| 37 | -3.1 | -7.7 | 14.1 | 3.1 | 20.1 | 56.4 |
| 39 | -0.9 | 2.1 | 8.4 | 10.5 | 9.7 | 33.2 |

The mean of the last three values, over the heat of melting of 115 meV per atom, is the run's rise, which is about the share of the box that melted between those times. It misses what melted sooner, so it can be small in a hot run whose slab has gone. Its error is from the scatter between successive values, taken 1.6 times since they are correlated. The table also gives the share of each element's atoms in the slab that ended within 1.5 Å of where they began, and the share of the melt's atoms within 0.7 Å of the crystal's lattice, carried on beyond its faces, at the start and at the end. A run melts if its rise is over 6% and over twice its error. If instead no element kept 30% of its places, its slab counts as gone, by melting while it settled, provided that a colder run melted. Otherwise it has only left its places, as sliding would do too. It grows if half the melt ends on the lattice, or if the enthalpy fell by 6% and the share on the lattice rose by 10 points, since a cold melt also gives out heat by relaxing.

| T (K) | Rise (%) | Ti kept (%) | Zn kept (%) | Ba kept (%) | Melt on the lattice (%) | Verdict |
| --- | --- | --- | --- | --- | --- | --- |
| 1160 | -1 ± 4 | 100 | 92 | 61 | 0 to 3 | steady |
| 1300 | -2 ± 4 | 0 | 1 | 11 | 4 to 7 | left its places |
| 1450 | 5 ± 6 | 0 | 1 | 0 | 2 to 6 | left its places |
| 1590 | 4 ± 7 | 0 | 0 | 0 | 2 to 2 | left its places |
| 1740 | 17 ± 6 | 0 | 0 | 0 | 3 to 6 | melts |
| 1880 | 38 ± 8 | 5 | 0 | 0 | 3 to 7 | melts |

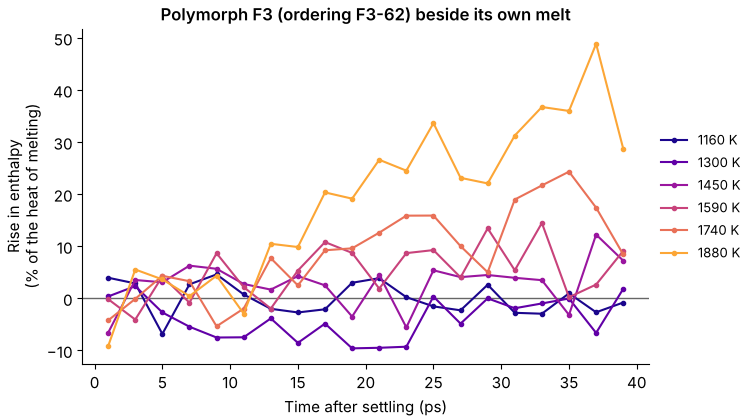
The enthalpy of a box of polymorph F3 (ordering F3-62) and its melt against time, at 6 temperatures, from each run's start and as a share of the heat of melting. A rising line is melting, and a falling one is growth or a relaxing melt. A level line is a slab that neither melts nor grows, or one that has already gone.

Beside its own melt it melted from 1740 K, and at 1590 K did not clearly melt in 40 ps. It was never seen to grow, so the melting point may be well below 1740 K, and below runs in which the slab stood. A complex crystal grows far more slowly than it melts, and a slab this thin can melt a little below the bulk. This is melting to a liquid of the same composition, and a real sample may first split into other compounds, which takes longer than any of these runs.

#### Runs at fixed temperatures

Independent runs began from the crystal at rest. Each settled for 10 ps and was measured for 20 ps at zero pressure, and then ran for 20 ps in its mean cell with a weak thermostat, so that the vibrations are undisturbed. The temperatures were chosen from the runs above. The enthalpy is measured from the crystal at rest, and errors are from five blocks.

| T set (K) | T found (K) | Enthalpy (meV/atom) | V (Å³/atom) | a (Å) | b (Å) | c (Å) | α (°) | β (°) | γ (°) |
| --- | --- | --- | --- | --- | --- | --- | --- | --- | --- |
| 300 | 296 | 71.3 ± 0.5 | 19.195 ± 0.003 | 4.137 ± 0.009 | 4.123 ± 0.004 | 38.487 ± 0.112 | 96.14 ± 0.05 | 90.09 ± 0.04 | 90.03 ± 0.03 |
| 525 | 528 | 133.3 ± 0.4 | 19.351 ± 0.013 | 4.140 ± 0.004 | 4.132 ± 0.005 | 38.911 ± 0.065 | 96.03 ± 0.15 | 96.21 ± 0.13 | 90.01 ± 0.06 |
| 750 | 741 | 192.3 ± 1.5 | 19.538 ± 0.033 | 4.145 ± 0.006 | 4.155 ± 0.013 | 38.804 ± 0.113 | 96.17 ± 0.12 | 90.24 ± 0.18 | 90.09 ± 0.07 |
| 975 | 967 | 255.0 ± 3.0 | 19.673 ± 0.017 | 4.141 ± 0.007 | 4.164 ± 0.005 | 38.796 ± 0.080 | 89.99 ± 0.06 | 90.15 ± 0.13 | 90.08 ± 0.06 |
| 1200 | 1205 | 324.0 ± 2.2 | 19.835 ± 0.032 | 4.161 ± 0.009 | 4.203 ± 0.010 | 38.569 ± 0.039 | 90.23 ± 0.11 | 89.92 ± 0.11 | 89.92 ± 0.11 |

A run that is still changing shows a drift. These are successive tenths of each measured stretch, as the enthalpy in meV per atom and V in Å³ per atom.

| Tenth | 300 K | 525 K | 750 K | 975 K | 1200 K |
| --- | --- | --- | --- | --- | --- |
| 1 | 70.6, 19.200 | 135.3, 19.338 | 188.5, 19.583 | 259.9, 19.843 | 319.9, 19.913 |
| 2 | 70.7, 19.171 | 131.7, 19.379 | 186.6, 19.506 | 263.5, 19.640 | 320.8, 19.790 |
| 3 | 69.9, 19.182 | 139.5, 19.453 | 193.2, 19.498 | 250.4, 19.662 | 319.3, 19.945 |
| 4 | 74.7, 19.219 | 128.8, 19.310 | 198.5, 19.461 | 257.2, 19.649 | 315.6, 19.911 |
| 5 | 73.5, 19.171 | 131.1, 19.312 | 198.0, 19.665 | 257.5, 19.576 | 319.4, 19.808 |
| 6 | 71.6, 19.224 | 132.6, 19.420 | 192.8, 19.657 | 264.6, 19.728 | 332.5, 19.830 |
| 7 | 71.3, 19.198 | 137.9, 19.356 | 192.3, 19.470 | 256.4, 19.716 | 327.8, 19.739 |
| 8 | 68.1, 19.190 | 130.1, 19.337 | 191.1, 19.565 | 249.4, 19.626 | 325.7, 19.725 |
| 9 | 71.2, 19.173 | 134.3, 19.318 | 191.8, 19.457 | 245.2, 19.647 | 334.8, 19.873 |
| 10 | 71.5, 19.222 | 131.3, 19.291 | 190.3, 19.517 | 246.0, 19.648 | 324.1, 19.818 |

Straight lines were put through the runs at 300, 525, 750, 975 and 1200 K. They take the two coldest runs, and further ones for as long as the framework stands, no element diffuses and the relaxed frame stays within 3 meV per atom of the coldest's (below). A line's slope is Σ (T − T̄) y / Σ (T − T̄)², where T is the temperature found and Σ (T − T̄)² = 509561 K². With y = ln V, the volume's expansion is 18.520/509561 = 36 ± 2 × 10⁻⁶/K. The same for a, b and c gives 5 ± 3, 21 ± 3 and 1 ± 7 × 10⁻⁶/K. With y the enthalpy in meV, the heat capacity is 141593/509561 = 0.2779 meV/K per atom, or 3.22 ± 0.03 k. The errors are from the blocks' errors, or from the points' scatter about the line where that is larger. These are means over that range with classical nuclei, and a classical harmonic crystal has exactly 3 k.

#### Whether it survives

The last frame of each run was relaxed at 0 K, cell and all. A crystal that only vibrated returns to its starting energy, one that gathered defects ends above it, and an end below it is a lower structure or distortion that this box can hold. The framework counts as standing if the order's mean over the atoms is over 0.2 and some element's is over 0.3.

| T (K) | Ti order | Zn order | Ba order | Mean order | Relaxed energy (meV/atom) | Relaxed V (Å³/atom) | Atoms off their sites |
| --- | --- | --- | --- | --- | --- | --- | --- |
| 300 | 0.42 | 0.66 | 0.35 | 0.47 | -6.2 | 19.033 | 99 Ti, 27 Zn, 18 Ba |
| 525 | 0.40 | 0.64 | 0.27 | 0.45 | -6.2 | 19.034 | 99 Ti, 27 Zn, 18 Ba |
| 750 | 0.40 | 0.65 | 0.35 | 0.46 | -6.2 | 19.033 | 99 Ti, 27 Zn, 18 Ba |
| 975 | 0.38 | 0.63 | 0.34 | 0.44 | -6.2 | 19.040 | 99 Ti, 27 Zn, 18 Ba |
| 1200 | 0.36 | 0.61 | 0.33 | 0.42 | -6.1 | 19.045 | 81 Ti, 27 Zn, 18 Ba |

The framework stood for 50 ps at 300, 525, 750, 975 and 1200 K. That from 525 K ended 6.2 meV per atom below the starting structure, with 144 atoms more than 0.7 Å from any starting site of their element, and 300, 750, 975 and 1200 K gave a lower state too. Most Ba atoms were at some time over 1 Å from their first site at 300, 525, 750, 975 and 1200 K, though no D was resolved. Wide swings, groups that turn or tilt, and a few hops can each do that. No element's own diffusion was resolved while the framework stood.

#### Thermal motion

The atoms' paths were followed over the last 40 ps of each run.

The mean squared displacement of Ti, in Å²:

| Time (ps) | 300 K | 525 K | 750 K | 975 K | 1200 K |
| --- | --- | --- | --- | --- | --- |
| 0.05 | 0.031 | 0.055 | 0.077 | 0.100 | 0.126 |
| 0.10 | 0.053 | 0.097 | 0.139 | 0.187 | 0.242 |
| 0.15 | 0.045 | 0.084 | 0.124 | 0.175 | 0.232 |
| 0.26 | 0.046 | 0.085 | 0.126 | 0.184 | 0.241 |
| 0.46 | 0.047 | 0.082 | 0.125 | 0.179 | 0.227 |
| 0.77 | 0.048 | 0.086 | 0.132 | 0.190 | 0.240 |
| 1.33 | 0.044 | 0.078 | 0.115 | 0.167 | 0.222 |
| 2.29 | 0.043 | 0.078 | 0.125 | 0.180 | 0.240 |
| 3.98 | 0.048 | 0.090 | 0.138 | 0.191 | 0.237 |
| 6.02 | 0.047 | 0.087 | 0.128 | 0.173 | 0.237 |
| 8.01 | 0.046 | 0.084 | 0.121 | 0.169 | 0.231 |
| 10.00 | 0.046 | 0.081 | 0.125 | 0.190 | 0.223 |
| 11.98 | 0.047 | 0.081 | 0.125 | 0.176 | 0.224 |
| 13.97 | 0.050 | 0.084 | 0.127 | 0.184 | 0.236 |
| 16.01 | 0.045 | 0.087 | 0.131 | 0.182 | 0.238 |

The mean squared displacement of Zn, in Å²:

| Time (ps) | 300 K | 525 K | 750 K | 975 K | 1200 K |
| --- | --- | --- | --- | --- | --- |
| 0.05 | 0.026 | 0.046 | 0.063 | 0.082 | 0.104 |
| 0.10 | 0.066 | 0.116 | 0.161 | 0.212 | 0.270 |
| 0.15 | 0.075 | 0.135 | 0.193 | 0.260 | 0.335 |
| 0.26 | 0.052 | 0.097 | 0.152 | 0.216 | 0.285 |
| 0.46 | 0.064 | 0.117 | 0.182 | 0.255 | 0.324 |
| 0.77 | 0.060 | 0.103 | 0.154 | 0.217 | 0.279 |
| 1.33 | 0.055 | 0.097 | 0.147 | 0.211 | 0.280 |
| 2.29 | 0.057 | 0.101 | 0.157 | 0.225 | 0.302 |
| 3.98 | 0.058 | 0.109 | 0.172 | 0.234 | 0.298 |
| 6.02 | 0.056 | 0.110 | 0.161 | 0.216 | 0.304 |
| 8.01 | 0.060 | 0.105 | 0.157 | 0.219 | 0.303 |
| 10.00 | 0.060 | 0.103 | 0.159 | 0.239 | 0.283 |
| 11.98 | 0.060 | 0.104 | 0.163 | 0.225 | 0.291 |
| 13.97 | 0.065 | 0.104 | 0.158 | 0.236 | 0.300 |
| 16.01 | 0.057 | 0.110 | 0.168 | 0.232 | 0.296 |

The mean squared displacement of Ba, in Å²:

| Time (ps) | 300 K | 525 K | 750 K | 975 K | 1200 K |
| --- | --- | --- | --- | --- | --- |
| 0.05 | 0.014 | 0.024 | 0.037 | 0.048 | 0.056 |
| 0.10 | 0.048 | 0.084 | 0.129 | 0.168 | 0.198 |
| 0.15 | 0.090 | 0.156 | 0.243 | 0.318 | 0.374 |
| 0.26 | 0.145 | 0.256 | 0.413 | 0.552 | 0.650 |
| 0.46 | 0.119 | 0.223 | 0.398 | 0.585 | 0.688 |
| 0.77 | 0.093 | 0.152 | 0.269 | 0.382 | 0.456 |
| 1.33 | 0.077 | 0.128 | 0.242 | 0.383 | 0.498 |
| 2.29 | 0.103 | 0.183 | 0.315 | 0.402 | 0.522 |
| 3.98 | 0.101 | 0.182 | 0.344 | 0.457 | 0.537 |
| 6.02 | 0.100 | 0.201 | 0.322 | 0.388 | 0.532 |
| 8.01 | 0.110 | 0.187 | 0.288 | 0.429 | 0.553 |
| 10.00 | 0.101 | 0.169 | 0.316 | 0.474 | 0.483 |
| 11.98 | 0.114 | 0.187 | 0.322 | 0.445 | 0.548 |
| 13.97 | 0.107 | 0.185 | 0.304 | 0.462 | 0.550 |
| 16.01 | 0.088 | 0.206 | 0.339 | 0.435 | 0.543 |

U is the variance of an atom's position along one direction, for the atoms that kept to one site, with their mean position over each picosecond within 1 Å of it, and B = 8π²U is the thermal factor that diffraction would measure. Their errors are from the scatter among copies of one site, and from how far the run was off its temperature, and are doubled, since the copies don't move independently. The counts and the furthest move compare an atom's mean position in the last picosecond with that in the first, so they leave out vibration and fast turning. D is a sixth of the slope of the mean squared displacement, between a tenth and four tenths of the run. It is resolved if it's over three times its error, from resampling the atoms, and ten atoms went beyond 2 Å, or if it's over twice its error and five went beyond 6 Å. The element then diffuses if two went beyond 6 Å, and otherwise D is an upper limit. Short of that, it changes place if any atom went beyond 2 Å, and strays if over a quarter of its atoms didn't keep to one site. Otherwise it vibrates, off its site if half its atoms ended over 0.5 Å from any.

| T (K) | Element | Atoms | Kept one site | Median from a site (Å) | U (Å²) | B (Å²) | Over 2 Å | Over 6 Å | Furthest (Å) | D (cm²/s) | Verdict |
| --- | --- | --- | --- | --- | --- | --- | --- | --- | --- | --- | --- |
| 300 | Ti | 216 | 180 | 0.59 | 0.0070 ± 0.0002 | 0.56 ± 0.01 | 0 | 0 | 0.1 | not resolved | vibrates off its site |
| 300 | Zn | 72 | 54 | 0.44 | 0.0073 ± 0.0002 | 0.58 ± 0.02 | 0 | 0 | 0.1 | not resolved | vibrates |
| 300 | Ba | 18 | 0 | 1.31 | none | none | 0 | 0 | 0.1 | not resolved | strays |
| 525 | Ti | 216 | 146 | 0.62 | 0.0119 ± 0.0002 | 0.94 ± 0.01 | 0 | 0 | 0.2 | not resolved | strays |
| 525 | Zn | 72 | 54 | 0.46 | 0.0130 ± 0.0002 | 1.02 ± 0.02 | 0 | 0 | 0.2 | not resolved | vibrates |
| 525 | Ba | 18 | 0 | 1.37 | none | none | 0 | 0 | 0.2 | not resolved | strays |
| 750 | Ti | 216 | 158 | 0.58 | 0.0180 ± 0.0004 | 1.42 ± 0.03 | 0 | 0 | 0.1 | not resolved | strays |
| 750 | Zn | 72 | 54 | 0.44 | 0.0183 ± 0.0005 | 1.45 ± 0.04 | 0 | 0 | 0.3 | not resolved | vibrates |
| 750 | Ba | 18 | 0 | 1.29 | none | none | 0 | 0 | 0.2 | not resolved | strays |
| 975 | Ti | 216 | 150 | 0.67 | 0.0247 ± 0.0005 | 1.95 ± 0.04 | 0 | 0 | 0.4 | not resolved | strays |
| 975 | Zn | 72 | 54 | 0.48 | 0.0256 ± 0.0005 | 2.02 ± 0.04 | 0 | 0 | 0.5 | not resolved | vibrates |
| 975 | Ba | 18 | 0 | 1.37 | none | none | 0 | 0 | 0.4 | not resolved | strays |
| 1200 | Ti | 216 | 146 | 0.65 | 0.0321 ± 0.0003 | 2.54 ± 0.02 | 0 | 0 | 0.3 | not resolved | strays |
| 1200 | Zn | 72 | 54 | 0.49 | 0.0338 ± 0.0004 | 2.67 ± 0.03 | 0 | 0 | 0.7 | not resolved | vibrates |
| 1200 | Ba | 18 | 0 | 1.35 | none | none | 0 | 0 | 0.4 | not resolved | strays |

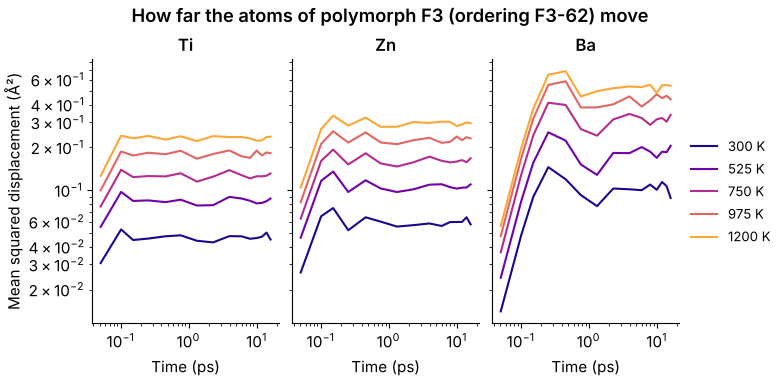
Each element's mean squared displacement against time in polymorph F3 (ordering F3-62), with no defects put in. A level line is bounded motion, such as vibration or a group's turning, and one that keeps rising is hopping, diffusion or the sliding of layers or chains.

#### Radial distributions

g(r) is the density of one element's atoms at a distance r from another's, over their mean density. It was gathered in the mean cell in steps of 0.05 Å, and is printed in steps of 0.1 Å from the first that isn't empty.

At 300 K:

| r (Å) | Ti–Ti | Ti–Zn | Ti–Ba | Zn–Zn | Zn–Ba | Ba–Ba |
| --- | --- | --- | --- | --- | --- | --- |
| 2.55 | 0.01 | 0.20 | 0 | 0.03 | 0 | 0 |
| 2.65 | 0.37 | 2.20 | 0 | 0.58 | 0 | 0 |
| 2.75 | 3.38 | 6.91 | 0 | 2.29 | 0 | 0 |
| 2.85 | 8.72 | 7.41 | 0 | 4.24 | 0 | 0 |
| 2.95 | 7.55 | 3.80 | 0 | 4.43 | 0.02 | 0 |
| 3.05 | 2.71 | 0.99 | 0 | 2.53 | 0.19 | 0 |
| 3.15 | 0.44 | 0.15 | 0 | 0.97 | 1.91 | 0 |
| 3.25 | 0.03 | 0.02 | 0 | 0.18 | 5.02 | 0 |
| 3.35 | 0 | 0 | 0 | 0.01 | 7.49 | 0 |
| 3.45 | 0.01 | 0 | 0 | 0 | 5.51 | 0 |
| 3.55 | 0.05 | 0.03 | 0 | 0.01 | 2.19 | 0 |
| 3.65 | 0.14 | 0.12 | 0.01 | 0.05 | 0.54 | 0.09 |
| 3.75 | 0.22 | 0.38 | 0.08 | 0.21 | 0.09 | 0.67 |
| 3.85 | 0.36 | 0.63 | 0.36 | 0.85 | 0.01 | 3.25 |
| 3.95 | 0.86 | 0.59 | 0.84 | 2.18 | 0 | 7.95 |
| 4.05 | 1.76 | 0.30 | 1.26 | 4.07 | 0 | 13.99 |
| 4.15 | 2.00 | 0.10 | 1.24 | 4.67 | 0 | 16.69 |
| 4.25 | 1.09 | 0.01 | 0.81 | 2.84 | 0 | 12.92 |
| 4.35 | 0.29 | 0 | 0.40 | 1.10 | 0 | 8.77 |
| 4.45 | 0.04 | 0 | 0.11 | 0.27 | 0 | 8.47 |
| 4.55 | 0.08 | 0.06 | 0.02 | 0.03 | 0 | 10.77 |
| 4.65 | 0.32 | 0.47 | 0 | 0.01 | 0.01 | 9.59 |
| 4.75 | 0.69 | 1.86 | 0 | 0 | 0.03 | 7.66 |
| 4.85 | 1.57 | 4.09 | 0 | 0 | 0.08 | 5.37 |
| 4.95 | 3.54 | 5.48 | 0 | 0 | 0.16 | 2.29 |
| 5.05 | 4.13 | 4.32 | 0 | 0 | 0.27 | 0.74 |
| 5.15 | 2.27 | 1.82 | 0.01 | 0 | 0.39 | 0.22 |
| 5.25 | 0.59 | 0.39 | 0.04 | 0 | 0.44 | 0.04 |
| 5.35 | 0.11 | 0.06 | 0.09 | 0.01 | 0.41 | 0.02 |
| 5.45 | 0.20 | 0.23 | 0.20 | 0.08 | 0.26 | 0.45 |
| 5.55 | 0.52 | 0.82 | 0.39 | 0.45 | 0.20 | 1.56 |
| 5.65 | 0.95 | 1.33 | 0.81 | 1.43 | 0.06 | 3.85 |
| 5.75 | 1.55 | 1.08 | 1.30 | 2.61 | 0.02 | 6.28 |
| 5.85 | 1.64 | 0.45 | 1.49 | 2.79 | 0.01 | 7.90 |
| 5.95 | 1.04 | 0.11 | 1.04 | 2.27 | 0 | 6.01 |

At 525 K:

| r (Å) | Ti–Ti | Ti–Zn | Ti–Ba | Zn–Zn | Zn–Ba | Ba–Ba |
| --- | --- | --- | --- | --- | --- | --- |
| 2.45 | 0 | 0.04 | 0 | 0.04 | 0 | 0 |
| 2.55 | 0.11 | 0.61 | 0 | 0.23 | 0 | 0 |
| 2.65 | 1.06 | 2.85 | 0 | 1.11 | 0 | 0 |
| 2.75 | 4.02 | 5.70 | 0 | 2.44 | 0 | 0 |
| 2.85 | 6.88 | 6.13 | 0 | 3.50 | 0 | 0 |
| 2.95 | 6.37 | 4.00 | 0 | 3.57 | 0.18 | 0 |
| 3.05 | 3.35 | 1.69 | 0 | 2.47 | 0.94 | 0 |
| 3.15 | 1.17 | 0.53 | 0 | 1.35 | 2.55 | 0 |
| 3.25 | 0.28 | 0.13 | 0 | 0.54 | 4.68 | 0 |
| 3.35 | 0.05 | 0.02 | 0 | 0.12 | 5.36 | 0 |
| 3.45 | 0.02 | 0.01 | 0 | 0.04 | 4.62 | 0 |
| 3.55 | 0.06 | 0.05 | 0.02 | 0.09 | 2.63 | 0.14 |
| 3.65 | 0.14 | 0.15 | 0.07 | 0.13 | 1.39 | 0.22 |
| 3.75 | 0.27 | 0.34 | 0.18 | 0.44 | 0.49 | 1.85 |
| 3.85 | 0.52 | 0.50 | 0.42 | 1.12 | 0.14 | 4.44 |
| 3.95 | 0.98 | 0.51 | 0.77 | 2.28 | 0.03 | 8.01 |
| 4.05 | 1.44 | 0.33 | 0.92 | 3.45 | 0.02 | 12.49 |
| 4.15 | 1.57 | 0.17 | 0.99 | 3.53 | 0 | 14.48 |
| 4.25 | 1.09 | 0.06 | 0.80 | 2.76 | 0 | 11.90 |
| 4.35 | 0.53 | 0.02 | 0.54 | 1.53 | 0 | 9.82 |
| 4.45 | 0.20 | 0.04 | 0.26 | 0.69 | 0 | 8.66 |
| 4.55 | 0.16 | 0.20 | 0.10 | 0.20 | 0 | 9.78 |
| 4.65 | 0.36 | 0.78 | 0.04 | 0.07 | 0.02 | 8.29 |
| 4.75 | 0.88 | 2.00 | 0.01 | 0.03 | 0.06 | 7.52 |
| 4.85 | 1.86 | 3.58 | 0 | 0 | 0.10 | 5.76 |
| 4.95 | 2.93 | 4.48 | 0 | 0 | 0.12 | 3.59 |
| 5.05 | 3.27 | 3.88 | 0 | 0 | 0.22 | 1.66 |
| 5.15 | 2.33 | 2.32 | 0.02 | 0 | 0.36 | 0.85 |
| 5.25 | 1.12 | 0.99 | 0.05 | 0.02 | 0.33 | 0.32 |
| 5.35 | 0.41 | 0.35 | 0.12 | 0.07 | 0.35 | 0.43 |
| 5.45 | 0.31 | 0.37 | 0.24 | 0.22 | 0.33 | 1.12 |
| 5.55 | 0.56 | 0.73 | 0.49 | 0.66 | 0.23 | 2.43 |
| 5.65 | 0.99 | 1.04 | 0.79 | 1.41 | 0.14 | 3.68 |
| 5.75 | 1.32 | 0.96 | 1.07 | 2.08 | 0.06 | 5.31 |
| 5.85 | 1.36 | 0.59 | 1.14 | 2.39 | 0.02 | 5.84 |
| 5.95 | 1.10 | 0.28 | 1.04 | 2.16 | 0.02 | 4.64 |

At 750 K:

| r (Å) | Ti–Ti | Ti–Zn | Ti–Ba | Zn–Zn | Zn–Ba | Ba–Ba |
| --- | --- | --- | --- | --- | --- | --- |
| 2.35 | 0 | 0.01 | 0 | 0 | 0 | 0 |
| 2.45 | 0.03 | 0.17 | 0 | 0.05 | 0 | 0 |
| 2.55 | 0.31 | 0.99 | 0 | 0.42 | 0 | 0 |
| 2.65 | 1.45 | 3.05 | 0 | 1.26 | 0 | 0 |
| 2.75 | 3.96 | 5.03 | 0 | 2.24 | 0.01 | 0 |
| 2.85 | 5.99 | 5.41 | 0 | 3.30 | 0.12 | 0 |
| 2.95 | 5.59 | 3.86 | 0 | 3.29 | 0.32 | 0 |
| 3.05 | 3.64 | 1.99 | 0 | 2.32 | 1.45 | 0 |
| 3.15 | 1.62 | 0.87 | 0 | 1.58 | 2.55 | 0 |
| 3.25 | 0.60 | 0.29 | 0 | 0.68 | 4.11 | 0 |
| 3.35 | 0.16 | 0.11 | 0 | 0.31 | 4.68 | 0 |
| 3.45 | 0.07 | 0.05 | 0.03 | 0.10 | 3.86 | 0.10 |
| 3.55 | 0.09 | 0.08 | 0.06 | 0.15 | 2.79 | 0.52 |
| 3.65 | 0.19 | 0.17 | 0.13 | 0.30 | 1.65 | 1.93 |
| 3.75 | 0.34 | 0.31 | 0.32 | 0.61 | 0.84 | 2.60 |
| 3.85 | 0.59 | 0.43 | 0.52 | 1.20 | 0.43 | 5.13 |
| 3.95 | 0.88 | 0.44 | 0.62 | 2.13 | 0.20 | 8.60 |
| 4.05 | 1.28 | 0.34 | 0.75 | 2.84 | 0.07 | 9.54 |
| 4.15 | 1.29 | 0.21 | 0.78 | 3.06 | 0.01 | 10.43 |
| 4.25 | 1.04 | 0.10 | 0.72 | 2.62 | 0.01 | 10.98 |
| 4.35 | 0.70 | 0.06 | 0.50 | 1.78 | 0.01 | 11.07 |
| 4.45 | 0.37 | 0.11 | 0.34 | 0.93 | 0 | 9.49 |
| 4.55 | 0.28 | 0.35 | 0.19 | 0.41 | 0.01 | 7.82 |
| 4.65 | 0.48 | 0.90 | 0.11 | 0.18 | 0.02 | 8.60 |
| 4.75 | 0.97 | 1.99 | 0.05 | 0.09 | 0.04 | 6.25 |
| 4.85 | 1.80 | 3.18 | 0.02 | 0.04 | 0.09 | 5.43 |
| 4.95 | 2.56 | 3.87 | 0.02 | 0.02 | 0.14 | 4.21 |
| 5.05 | 2.79 | 3.57 | 0.02 | 0.01 | 0.21 | 3.60 |
| 5.15 | 2.28 | 2.48 | 0.04 | 0.02 | 0.24 | 1.85 |
| 5.25 | 1.39 | 1.39 | 0.07 | 0.05 | 0.33 | 1.26 |
| 5.35 | 0.72 | 0.70 | 0.17 | 0.12 | 0.30 | 1.03 |
| 5.45 | 0.51 | 0.55 | 0.28 | 0.31 | 0.28 | 1.66 |
| 5.55 | 0.62 | 0.71 | 0.51 | 0.76 | 0.24 | 2.24 |
| 5.65 | 0.90 | 0.88 | 0.73 | 1.25 | 0.18 | 3.46 |
| 5.75 | 1.18 | 0.87 | 0.89 | 1.77 | 0.11 | 4.46 |
| 5.85 | 1.26 | 0.63 | 1.02 | 2.10 | 0.11 | 4.88 |
| 5.95 | 1.12 | 0.40 | 0.94 | 2.19 | 0.11 | 4.22 |

At 975 K:

| r (Å) | Ti–Ti | Ti–Zn | Ti–Ba | Zn–Zn | Zn–Ba | Ba–Ba |
| --- | --- | --- | --- | --- | --- | --- |
| 2.35 | 0.01 | 0.03 | 0 | 0.02 | 0 | 0 |
| 2.45 | 0.10 | 0.31 | 0 | 0.17 | 0 | 0 |
| 2.55 | 0.52 | 1.24 | 0 | 0.61 | 0 | 0 |
| 2.65 | 1.88 | 2.99 | 0 | 1.46 | 0 | 0 |
| 2.75 | 3.90 | 4.65 | 0 | 2.21 | 0.02 | 0 |
| 2.85 | 5.34 | 4.83 | 0 | 3.07 | 0.20 | 0 |
| 2.95 | 4.97 | 3.72 | 0 | 2.85 | 0.72 | 0 |
| 3.05 | 3.50 | 2.20 | 0 | 2.22 | 1.48 | 0 |
| 3.15 | 1.89 | 1.13 | 0 | 1.62 | 3.00 | 0 |
| 3.25 | 0.85 | 0.48 | 0.01 | 0.82 | 3.53 | 0.06 |
| 3.35 | 0.36 | 0.18 | 0.01 | 0.49 | 3.86 | 0.16 |
| 3.45 | 0.16 | 0.11 | 0.03 | 0.24 | 3.19 | 0.46 |
| 3.55 | 0.15 | 0.12 | 0.10 | 0.25 | 2.69 | 0.72 |
| 3.65 | 0.22 | 0.17 | 0.21 | 0.39 | 1.87 | 1.94 |
| 3.75 | 0.38 | 0.27 | 0.34 | 0.73 | 1.15 | 3.34 |
| 3.85 | 0.65 | 0.34 | 0.44 | 1.36 | 0.65 | 6.23 |
| 3.95 | 0.88 | 0.39 | 0.55 | 1.96 | 0.35 | 8.11 |
| 4.05 | 1.11 | 0.33 | 0.65 | 2.62 | 0.14 | 9.30 |
| 4.15 | 1.15 | 0.24 | 0.63 | 2.75 | 0.09 | 10.76 |
| 4.25 | 0.96 | 0.18 | 0.58 | 2.35 | 0.05 | 10.33 |
| 4.35 | 0.72 | 0.12 | 0.53 | 1.72 | 0.03 | 9.79 |
| 4.45 | 0.47 | 0.21 | 0.36 | 1.06 | 0.03 | 8.86 |
| 4.55 | 0.42 | 0.48 | 0.29 | 0.56 | 0.04 | 8.20 |
| 4.65 | 0.61 | 1.07 | 0.17 | 0.30 | 0.06 | 6.87 |
| 4.75 | 1.13 | 1.96 | 0.11 | 0.13 | 0.06 | 5.67 |
| 4.85 | 1.74 | 2.88 | 0.08 | 0.08 | 0.09 | 5.72 |
| 4.95 | 2.31 | 3.42 | 0.04 | 0.04 | 0.12 | 4.56 |
| 5.05 | 2.46 | 3.22 | 0.04 | 0.06 | 0.18 | 3.32 |
| 5.15 | 2.09 | 2.50 | 0.06 | 0.05 | 0.21 | 2.62 |
| 5.25 | 1.47 | 1.62 | 0.11 | 0.07 | 0.24 | 2.08 |
| 5.35 | 0.95 | 0.99 | 0.20 | 0.20 | 0.21 | 2.15 |
| 5.45 | 0.72 | 0.69 | 0.34 | 0.41 | 0.25 | 2.38 |
| 5.55 | 0.72 | 0.72 | 0.47 | 0.73 | 0.20 | 2.43 |
| 5.65 | 0.90 | 0.80 | 0.66 | 1.38 | 0.23 | 3.61 |
| 5.75 | 1.12 | 0.78 | 0.79 | 1.64 | 0.20 | 3.88 |
| 5.85 | 1.14 | 0.65 | 0.83 | 1.92 | 0.19 | 3.90 |
| 5.95 | 1.08 | 0.50 | 0.89 | 1.98 | 0.25 | 3.67 |

At 1200 K:

| r (Å) | Ti–Ti | Ti–Zn | Ti–Ba | Zn–Zn | Zn–Ba | Ba–Ba |
| --- | --- | --- | --- | --- | --- | --- |
| 2.15 | 0 | 0 | 0 | 0.01 | 0 | 0 |
| 2.25 | 0 | 0.01 | 0 | 0.01 | 0 | 0 |
| 2.35 | 0.03 | 0.09 | 0 | 0.10 | 0 | 0 |
| 2.45 | 0.19 | 0.50 | 0 | 0.31 | 0 | 0 |
| 2.55 | 0.78 | 1.60 | 0 | 0.65 | 0 | 0 |
| 2.65 | 2.11 | 3.08 | 0 | 1.60 | 0 | 0 |
| 2.75 | 3.70 | 4.08 | 0 | 2.16 | 0.06 | 0 |
| 2.85 | 4.58 | 4.22 | 0 | 2.49 | 0.24 | 0 |
| 2.95 | 4.44 | 3.47 | 0 | 2.40 | 0.76 | 0 |
| 3.05 | 3.40 | 2.30 | 0 | 2.08 | 1.69 | 0 |
| 3.15 | 2.15 | 1.34 | 0.01 | 1.60 | 2.72 | 0 |
| 3.25 | 1.18 | 0.68 | 0 | 1.05 | 3.47 | 0.06 |
| 3.35 | 0.61 | 0.35 | 0.04 | 0.73 | 3.59 | 0.11 |
| 3.45 | 0.31 | 0.22 | 0.10 | 0.48 | 3.14 | 0.46 |
| 3.55 | 0.25 | 0.17 | 0.20 | 0.40 | 2.49 | 1.06 |
| 3.65 | 0.29 | 0.23 | 0.26 | 0.50 | 1.78 | 2.42 |
| 3.75 | 0.43 | 0.26 | 0.32 | 0.90 | 1.32 | 3.73 |
| 3.85 | 0.58 | 0.33 | 0.49 | 1.30 | 0.80 | 5.73 |
| 3.95 | 0.81 | 0.34 | 0.55 | 1.76 | 0.42 | 7.04 |
| 4.05 | 0.95 | 0.29 | 0.61 | 2.10 | 0.27 | 8.64 |
| 4.15 | 0.96 | 0.24 | 0.60 | 2.35 | 0.19 | 9.75 |
| 4.25 | 0.92 | 0.20 | 0.53 | 2.20 | 0.11 | 10.94 |
| 4.35 | 0.77 | 0.21 | 0.47 | 1.75 | 0.07 | 10.81 |
| 4.45 | 0.64 | 0.34 | 0.33 | 1.25 | 0.07 | 8.88 |
| 4.55 | 0.59 | 0.64 | 0.25 | 0.82 | 0.05 | 9.32 |
| 4.65 | 0.76 | 1.16 | 0.19 | 0.48 | 0.07 | 7.57 |
| 4.75 | 1.14 | 1.81 | 0.12 | 0.28 | 0.13 | 6.02 |
| 4.85 | 1.60 | 2.49 | 0.08 | 0.14 | 0.07 | 4.89 |
| 4.95 | 1.98 | 2.93 | 0.07 | 0.08 | 0.18 | 4.02 |
| 5.05 | 2.16 | 2.90 | 0.07 | 0.07 | 0.21 | 3.22 |
| 5.15 | 1.97 | 2.44 | 0.10 | 0.07 | 0.25 | 2.87 |
| 5.25 | 1.57 | 1.85 | 0.14 | 0.14 | 0.20 | 2.47 |
| 5.35 | 1.19 | 1.31 | 0.24 | 0.27 | 0.23 | 1.96 |
| 5.45 | 0.92 | 0.95 | 0.34 | 0.43 | 0.22 | 2.11 |
| 5.55 | 0.83 | 0.84 | 0.51 | 0.74 | 0.22 | 2.63 |
| 5.65 | 0.91 | 0.80 | 0.65 | 1.14 | 0.20 | 2.74 |
| 5.75 | 1.03 | 0.75 | 0.74 | 1.47 | 0.17 | 3.22 |
| 5.85 | 1.10 | 0.66 | 0.81 | 1.81 | 0.19 | 3.59 |
| 5.95 | 1.09 | 0.55 | 0.87 | 1.93 | 0.22 | 3.22 |

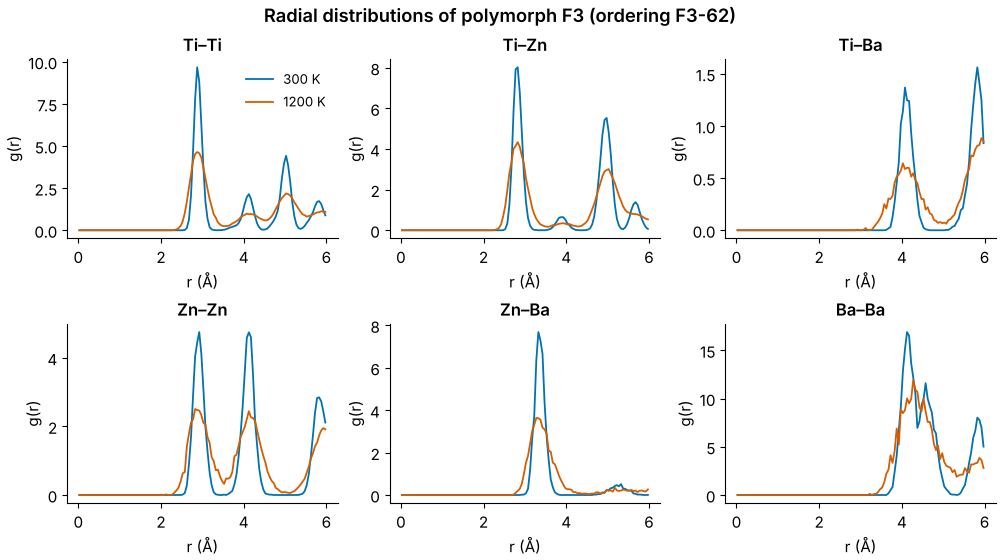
The radial distribution of each pair of elements in polymorph F3 (ordering F3-62), at 300 and 1200 K.

The number of neighbours is the integral of 4πr²ρ g(r) out to the minimum after the first peak, on the finer steps. A peak under 0.8 doesn't count, and a pair is left out unless g(r), smoothed, then falls to under 1 and under 0.6 of the peak within the range gathered.

| T (K) | Pair | Peak (Å) | Height | Minimum (Å) | Of the second round the first | Of the first round the second |
| --- | --- | --- | --- | --- | --- | --- |
| 300 | Ti–Ti | 2.88 | 9.7 | 3.40 | 9.00 | 9.00 |
| 525 | Ti–Ti | 2.88 | 7.2 | 3.45 | 9.00 | 9.00 |
| 750 | Ti–Ti | 2.88 | 6.2 | 3.50 | 9.01 | 9.01 |
| 975 | Ti–Ti | 2.88 | 5.5 | 3.55 | 9.04 | 9.04 |
| 1200 | Ti–Ti | 2.88 | 4.6 | 3.60 | 9.13 | 9.13 |
| 300 | Ti–Zn | 2.83 | 8.0 | 3.40 | 2.67 | 8.00 |
| 525 | Ti–Zn | 2.83 | 6.4 | 3.45 | 2.67 | 8.00 |
| 750 | Ti–Zn | 2.83 | 5.7 | 3.50 | 2.67 | 8.02 |
| 975 | Ti–Zn | 2.83 | 5.0 | 3.50 | 2.67 | 8.02 |
| 1200 | Ti–Zn | 2.83 | 4.3 | 3.55 | 2.69 | 8.07 |
| 300 | Ti–Ba | 4.08 | 1.4 | 4.80 | 0.33 | 4.00 |
| 525 | Ti–Ba | 4.12 | 1.0 | 5.00 | 0.33 | 4.00 |
| 300 | Zn–Zn | 2.93 | 4.7 | 3.50 | 2.00 | 2.00 |
| 525 | Zn–Zn | 2.93 | 3.8 | 3.50 | 2.01 | 2.01 |
| 750 | Zn–Zn | 2.88 | 3.7 | 3.50 | 2.02 | 2.02 |
| 975 | Zn–Zn | 2.88 | 3.2 | 3.55 | 2.06 | 2.06 |
| 1200 | Zn–Zn | 2.83 | 2.5 | 3.55 | 2.05 | 2.05 |
| 300 | Zn–Ba | 3.33 | 7.7 | 4.00 | 1.00 | 4.00 |
| 525 | Zn–Ba | 3.38 | 5.5 | 4.25 | 1.00 | 4.00 |
| 750 | Zn–Ba | 3.33 | 4.8 | 4.45 | 1.00 | 4.00 |
| 975 | Zn–Ba | 3.38 | 4.0 | 4.45 | 1.00 | 4.00 |
| 1200 | Zn–Ba | 3.28 | 3.6 | 4.55 | 1.01 | 4.03 |
| 525 | Ba–Ba | 4.12 | 15.2 | 5.30 | 8.01 | 8.01 |

#### Vibrational spectra

Each element's spectrum is the power of the Fourier transform of its velocities, in overlapping windows of 4 ps, with the frequencies corrected for the time step. For comparison the 918 harmonic modes of the same box were found at 0 K by finite displacements, up to 8.5 THz, and none is imaginary beyond 0.3i THz. The difference between the two is from expansion and anharmonic motion.

The spectrum of Ti in 1/THz, smoothed by a Gaussian of σ = 0.15 THz, up to 9.6 THz and without the empty rows:

| THz | Harmonic | 300 K | 525 K | 750 K | 975 K | 1200 K |
| --- | --- | --- | --- | --- | --- | --- |
| 0.12 | 0.006 | 0.000 | 0.000 | 0.000 | 0.000 | 0.000 |
| 0.38 | 0.003 | 0.002 | 0.001 | 0.002 | 0.004 | 0.002 |
| 0.62 | 0.002 | 0.009 | 0.003 | 0.007 | 0.010 | 0.006 |
| 0.88 | 0.004 | 0.014 | 0.005 | 0.009 | 0.012 | 0.009 |
| 1.12 | 0.005 | 0.010 | 0.006 | 0.008 | 0.014 | 0.015 |
| 1.38 | 0.008 | 0.009 | 0.012 | 0.014 | 0.021 | 0.025 |
| 1.62 | 0.015 | 0.016 | 0.020 | 0.021 | 0.027 | 0.035 |
| 1.88 | 0.016 | 0.022 | 0.027 | 0.031 | 0.041 | 0.048 |
| 2.12 | 0.021 | 0.036 | 0.043 | 0.050 | 0.060 | 0.062 |
| 2.38 | 0.057 | 0.054 | 0.059 | 0.065 | 0.075 | 0.072 |
| 2.62 | 0.066 | 0.061 | 0.070 | 0.074 | 0.083 | 0.083 |
| 2.88 | 0.067 | 0.066 | 0.085 | 0.082 | 0.086 | 0.092 |
| 3.12 | 0.080 | 0.073 | 0.092 | 0.088 | 0.090 | 0.098 |
| 3.38 | 0.083 | 0.074 | 0.085 | 0.092 | 0.099 | 0.109 |
| 3.62 | 0.063 | 0.081 | 0.093 | 0.111 | 0.119 | 0.129 |
| 3.88 | 0.087 | 0.120 | 0.127 | 0.143 | 0.151 | 0.152 |
| 4.12 | 0.150 | 0.162 | 0.157 | 0.162 | 0.172 | 0.169 |
| 4.38 | 0.174 | 0.182 | 0.170 | 0.173 | 0.178 | 0.182 |
| 4.62 | 0.185 | 0.191 | 0.184 | 0.188 | 0.183 | 0.189 |
| 4.88 | 0.190 | 0.203 | 0.189 | 0.193 | 0.187 | 0.192 |
| 5.12 | 0.207 | 0.205 | 0.187 | 0.191 | 0.188 | 0.190 |
| 5.38 | 0.205 | 0.206 | 0.196 | 0.191 | 0.184 | 0.188 |
| 5.62 | 0.220 | 0.204 | 0.190 | 0.191 | 0.182 | 0.187 |
| 5.88 | 0.169 | 0.184 | 0.181 | 0.194 | 0.193 | 0.190 |
| 6.12 | 0.189 | 0.181 | 0.193 | 0.205 | 0.206 | 0.202 |
| 6.38 | 0.203 | 0.204 | 0.209 | 0.217 | 0.212 | 0.211 |
| 6.62 | 0.245 | 0.215 | 0.223 | 0.224 | 0.216 | 0.210 |
| 6.88 | 0.199 | 0.214 | 0.240 | 0.222 | 0.213 | 0.202 |
| 7.12 | 0.211 | 0.222 | 0.233 | 0.207 | 0.197 | 0.187 |
| 7.38 | 0.248 | 0.216 | 0.210 | 0.190 | 0.174 | 0.157 |
| 7.62 | 0.205 | 0.206 | 0.189 | 0.157 | 0.132 | 0.110 |
| 7.88 | 0.223 | 0.167 | 0.131 | 0.099 | 0.079 | 0.067 |
| 8.12 | 0.134 | 0.090 | 0.064 | 0.051 | 0.045 | 0.043 |
| 8.38 | 0.042 | 0.034 | 0.029 | 0.028 | 0.029 | 0.030 |
| 8.62 | 0.009 | 0.015 | 0.017 | 0.019 | 0.021 | 0.023 |
| 8.88 | 0.001 | 0.009 | 0.012 | 0.014 | 0.016 | 0.018 |
| 9.12 | 0.000 | 0.006 | 0.009 | 0.011 | 0.013 | 0.015 |
| 9.38 | 0.000 | 0.005 | 0.007 | 0.009 | 0.011 | 0.013 |
| 9.62 | 0.000 | 0.004 | 0.006 | 0.008 | 0.009 | 0.011 |

The spectrum of Zn in 1/THz, smoothed by a Gaussian of σ = 0.15 THz, up to 9.6 THz and without the empty rows:

| THz | Harmonic | 300 K | 525 K | 750 K | 975 K | 1200 K |
| --- | --- | --- | --- | --- | --- | --- |
| 0.12 | 0.008 | 0.000 | 0.000 | 0.000 | 0.001 | 0.001 |
| 0.38 | 0.005 | 0.002 | 0.001 | 0.004 | 0.006 | 0.004 |
| 0.62 | 0.003 | 0.012 | 0.005 | 0.012 | 0.016 | 0.012 |
| 0.88 | 0.009 | 0.022 | 0.010 | 0.020 | 0.027 | 0.024 |
| 1.12 | 0.020 | 0.025 | 0.022 | 0.033 | 0.046 | 0.048 |
| 1.38 | 0.028 | 0.043 | 0.048 | 0.059 | 0.067 | 0.069 |
| 1.62 | 0.050 | 0.064 | 0.062 | 0.068 | 0.065 | 0.071 |
| 1.88 | 0.054 | 0.060 | 0.055 | 0.063 | 0.066 | 0.075 |
| 2.12 | 0.041 | 0.063 | 0.063 | 0.077 | 0.092 | 0.095 |
| 2.38 | 0.077 | 0.081 | 0.087 | 0.109 | 0.134 | 0.126 |
| 2.62 | 0.104 | 0.105 | 0.133 | 0.156 | 0.181 | 0.176 |
| 2.88 | 0.148 | 0.165 | 0.219 | 0.227 | 0.230 | 0.231 |
| 3.12 | 0.282 | 0.263 | 0.303 | 0.280 | 0.264 | 0.255 |
| 3.38 | 0.385 | 0.295 | 0.305 | 0.288 | 0.271 | 0.269 |
| 3.62 | 0.271 | 0.311 | 0.317 | 0.327 | 0.307 | 0.329 |
| 3.88 | 0.405 | 0.409 | 0.396 | 0.383 | 0.367 | 0.372 |
| 4.12 | 0.457 | 0.420 | 0.388 | 0.352 | 0.350 | 0.326 |
| 4.38 | 0.306 | 0.330 | 0.282 | 0.262 | 0.261 | 0.246 |
| 4.62 | 0.236 | 0.237 | 0.207 | 0.206 | 0.198 | 0.200 |
| 4.88 | 0.168 | 0.186 | 0.189 | 0.184 | 0.171 | 0.171 |
| 5.12 | 0.174 | 0.170 | 0.166 | 0.150 | 0.140 | 0.135 |
| 5.38 | 0.143 | 0.130 | 0.126 | 0.113 | 0.104 | 0.106 |
| 5.62 | 0.109 | 0.090 | 0.089 | 0.088 | 0.080 | 0.088 |
| 5.88 | 0.073 | 0.067 | 0.065 | 0.071 | 0.074 | 0.079 |
| 6.12 | 0.056 | 0.059 | 0.064 | 0.073 | 0.079 | 0.080 |
| 6.38 | 0.067 | 0.070 | 0.071 | 0.078 | 0.077 | 0.077 |
| 6.62 | 0.075 | 0.066 | 0.067 | 0.069 | 0.066 | 0.066 |
| 6.88 | 0.047 | 0.052 | 0.060 | 0.056 | 0.056 | 0.053 |
| 7.12 | 0.048 | 0.050 | 0.051 | 0.044 | 0.044 | 0.043 |
| 7.38 | 0.053 | 0.042 | 0.038 | 0.035 | 0.036 | 0.036 |
| 7.62 | 0.029 | 0.033 | 0.032 | 0.029 | 0.029 | 0.029 |
| 7.88 | 0.030 | 0.028 | 0.025 | 0.021 | 0.019 | 0.020 |
| 8.12 | 0.023 | 0.018 | 0.013 | 0.013 | 0.012 | 0.013 |
| 8.38 | 0.007 | 0.007 | 0.007 | 0.008 | 0.008 | 0.010 |
| 8.62 | 0.001 | 0.003 | 0.004 | 0.005 | 0.007 | 0.008 |
| 8.88 | 0.000 | 0.002 | 0.003 | 0.004 | 0.005 | 0.007 |
| 9.12 | 0.000 | 0.002 | 0.003 | 0.004 | 0.005 | 0.006 |
| 9.38 | 0.000 | 0.001 | 0.002 | 0.003 | 0.004 | 0.005 |
| 9.62 | 0.000 | 0.001 | 0.002 | 0.003 | 0.003 | 0.004 |

The spectrum of Ba in 1/THz, smoothed by a Gaussian of σ = 0.15 THz, up to 9.6 THz and without the empty rows:

| THz | Harmonic | 300 K | 525 K | 750 K | 975 K | 1200 K |
| --- | --- | --- | --- | --- | --- | --- |
| 0.12 | 0.020 | 0.001 | 0.001 | 0.002 | 0.003 | 0.004 |
| 0.38 | 0.038 | 0.010 | 0.006 | 0.017 | 0.024 | 0.020 |
| 0.62 | 0.024 | 0.049 | 0.026 | 0.062 | 0.076 | 0.069 |
| 0.88 | 0.066 | 0.104 | 0.069 | 0.131 | 0.172 | 0.191 |
| 1.12 | 0.377 | 0.226 | 0.259 | 0.313 | 0.413 | 0.453 |
| 1.38 | 0.648 | 0.580 | 0.674 | 0.615 | 0.632 | 0.645 |
| 1.62 | 0.592 | 0.792 | 0.771 | 0.640 | 0.542 | 0.554 |
| 1.88 | 0.621 | 0.568 | 0.489 | 0.467 | 0.412 | 0.437 |
| 2.12 | 0.489 | 0.383 | 0.376 | 0.433 | 0.427 | 0.404 |
| 2.38 | 0.418 | 0.359 | 0.350 | 0.361 | 0.370 | 0.318 |
| 2.62 | 0.203 | 0.264 | 0.245 | 0.239 | 0.259 | 0.238 |
| 2.88 | 0.096 | 0.168 | 0.183 | 0.201 | 0.209 | 0.207 |
| 3.12 | 0.102 | 0.161 | 0.193 | 0.190 | 0.171 | 0.159 |
| 3.38 | 0.150 | 0.148 | 0.157 | 0.134 | 0.104 | 0.097 |
| 3.62 | 0.076 | 0.085 | 0.082 | 0.071 | 0.053 | 0.057 |
| 3.88 | 0.027 | 0.038 | 0.040 | 0.037 | 0.034 | 0.037 |
| 4.12 | 0.019 | 0.022 | 0.023 | 0.021 | 0.023 | 0.025 |
| 4.38 | 0.010 | 0.012 | 0.013 | 0.013 | 0.016 | 0.018 |
| 4.62 | 0.004 | 0.007 | 0.009 | 0.010 | 0.012 | 0.013 |
| 4.88 | 0.002 | 0.004 | 0.007 | 0.008 | 0.008 | 0.010 |
| 5.12 | 0.001 | 0.003 | 0.004 | 0.006 | 0.006 | 0.008 |
| 5.38 | 0.001 | 0.002 | 0.003 | 0.005 | 0.005 | 0.006 |
| 5.62 | 0.000 | 0.002 | 0.003 | 0.004 | 0.004 | 0.005 |
| 5.88 | 0.000 | 0.001 | 0.002 | 0.003 | 0.003 | 0.004 |
| 6.12 | 0.000 | 0.001 | 0.002 | 0.003 | 0.003 | 0.003 |
| 6.38 | 0.000 | 0.001 | 0.002 | 0.002 | 0.002 | 0.003 |
| 6.62 | 0.000 | 0.001 | 0.001 | 0.002 | 0.002 | 0.002 |
| 6.88 | 0.000 | 0.001 | 0.001 | 0.001 | 0.001 | 0.002 |
| 7.12 | 0.000 | 0.000 | 0.001 | 0.001 | 0.001 | 0.001 |
| 7.38 | 0.000 | 0.000 | 0.000 | 0.001 | 0.001 | 0.001 |
| 7.62 | 0.000 | 0.000 | 0.000 | 0.000 | 0.001 | 0.001 |
| 7.88 | 0.000 | 0.000 | 0.000 | 0.000 | 0.000 | 0.001 |

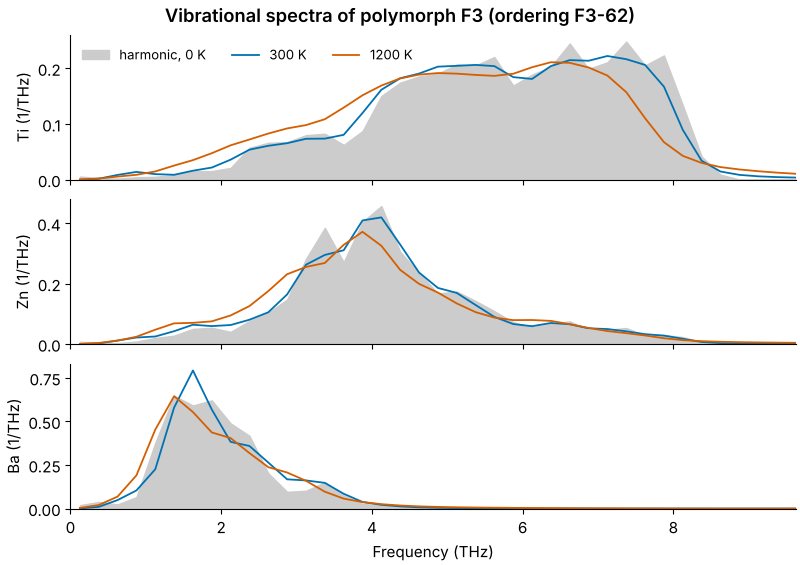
Each element's vibrational spectrum in polymorph F3 (ordering F3-62), from its velocities at 300 and 1200 K, over the harmonic spectrum of the same box at 0 K (grey). Each curve has an area of 1.

Each element's mean frequency is the first moment of its spectrum before smoothing, from 0.2 THz to a quarter above the highest harmonic mode. Broad tails count in it, so it can rise while the peaks fall. The table has it in THz, with the error from the scatter between parts of the run, and its change from the harmonic one.

| Element | Harmonic | 300 K | 525 K | 750 K | 975 K | 1200 K |
| --- | --- | --- | --- | --- | --- | --- |
| Ti | 5.73 | 5.64 ± 0.01 (−1.5%) | 5.59 ± 0.01 (−2.3%) | 5.48 ± 0.02 (−4.2%) | 5.37 ± 0.02 (−6.2%) | 5.32 ± 0.02 (−7.1%) |
| Zn | 4.21 | 4.18 ± 0.01 (−0.7%) | 4.15 ± 0.02 (−1.3%) | 4.09 ± 0.02 (−2.9%) | 4.04 ± 0.03 (−4.1%) | 4.05 ± 0.02 (−3.7%) |
| Ba | 1.94 | 2.03 ± 0.01 (+4.8%) | 2.05 ± 0.04 (+6.1%) | 2.03 ± 0.03 (+4.7%) | 1.98 ± 0.02 (+2.4%) | 1.97 ± 0.01 (+1.7%) |

### Ordering F3-1

#### The box

Relaxed again in the learned potential, the cell has 34 atoms, with a = 4.177, b = 4.177 and c = 37.973 Å, α = 93.1°, β = 93.1° and γ = 90.0°. Its volume is 19.432 Å³ per atom, 2.1% more than in r²SCAN+rVV10. This is the smallest cell with its shortest edges, and all directions below refer to it.

| Atom | Element | x | y | z |
| --- | --- | --- | --- | --- |
| 1 | Ti | 0.7174 | 0.7174 | 0.4299 |
| 2 | Ti | 0.2897 | 0.7897 | 0.5771 |
| 3 | Ti | 0.3154 | 0.3154 | 0.6293 |
| 4 | Ti | 0.8953 | 0.3953 | 0.7913 |
| 5 | Ti | 0.4209 | 0.4209 | 0.8435 |
| 6 | Ti | 0.9928 | 0.4928 | 0.9900 |
| 7 | Ti | 0.6704 | 0.6704 | 0.3339 |
| 8 | Ti | 0.2424 | 0.7424 | 0.4808 |
| 9 | Ti | 0.8422 | 0.3422 | 0.6836 |
| 10 | Ti | 0.3685 | 0.3685 | 0.7371 |
| 11 | Ti | 0.4681 | 0.4681 | 0.9396 |
| 12 | Ti | 0.1456 | 0.6457 | 0.2834 |
| 13 | Ti | 0.2174 | 0.2174 | 0.4299 |
| 14 | Ti | 0.7897 | 0.2897 | 0.5771 |
| 15 | Ti | 0.8154 | 0.8154 | 0.6293 |
| 16 | Ti | 0.3953 | 0.8953 | 0.7913 |
| 17 | Ti | 0.9209 | 0.9209 | 0.8435 |
| 18 | Ti | 0.4928 | 0.9928 | 0.9900 |
| 19 | Ti | 0.1704 | 0.1704 | 0.3340 |
| 20 | Ti | 0.7424 | 0.2424 | 0.4808 |
| 21 | Ti | 0.3422 | 0.8422 | 0.6836 |
| 22 | Ti | 0.8685 | 0.8685 | 0.7371 |
| 23 | Ti | 0.9680 | 0.9680 | 0.9395 |
| 24 | Ti | 0.6457 | 0.1456 | 0.2834 |
| 25 | Zn | 0.1939 | 0.6939 | 0.3820 |
| 26 | Zn | 0.7662 | 0.7662 | 0.5291 |
| 27 | Zn | 0.9444 | 0.4444 | 0.8913 |
| 28 | Zn | 0.0162 | 0.0162 | 0.0382 |
| 29 | Zn | 0.6939 | 0.1939 | 0.3820 |
| 30 | Zn | 0.2662 | 0.2662 | 0.5291 |
| 31 | Zn | 0.4444 | 0.9444 | 0.8913 |
| 32 | Zn | 0.1222 | 0.1222 | 0.2352 |
| 33 | Ba | 0.5368 | 0.5368 | 0.0811 |
| 34 | Ba | 0.6016 | 0.6016 | 0.1922 |

It was repeated 3×3×1 times, which gives 306 atoms and a box 12.5 Å wide at its narrowest. The time step was 3 fs, set by the lightest atom.

#### Heating until it flows

Three independent runs began at 100 K and were heated at 20 K/ps at zero pressure, with the cell free to change size and shape. The first run's table has every element. Each row is a mean over 2 ps. An element's order is the projection of its 20 strongest Bragg amplitudes on those of the crystal at rest, Re Σ F(hkl) F₀(hkl)* / Σ |F₀(hkl)|². Vibration lowers it gently, and melting takes it to 0. Its move is the mean squared shift, in Å², of its atoms' mean positions since two rows before. The order counts as lost from where its mean over the atoms stays under 0.25, which sliding layers or turning groups can bring about too. The box flows from where every element's move stays over 1.5 Å².

| T (K) | Enthalpy (meV/atom) | V (Å³/atom) | Ti order | Zn order | Ba order | Mean order | Ti move | Zn move | Ba move |
| --- | --- | --- | --- | --- | --- | --- | --- | --- | --- |
| 120 | 0.0 | 19.247 | 0.60 | 0.45 | 0.40 | 0.56 | 0.00 | 0.00 | 0.00 |
| 160 | 8.5 | 19.203 | 0.56 | 0.39 | 0.34 | 0.51 | 0.00 | 0.01 | 0.01 |
| 199 | 17.2 | 19.226 | 0.57 | 0.40 | 0.35 | 0.52 | 0.00 | 0.00 | 0.00 |
| 239 | 28.9 | 19.314 | 0.56 | 0.38 | 0.34 | 0.51 | 0.00 | 0.00 | 0.00 |
| 279 | 41.7 | 19.292 | 0.56 | 0.39 | 0.34 | 0.51 | 0.00 | 0.00 | 0.00 |
| 319 | 48.6 | 19.378 | 0.56 | 0.41 | 0.35 | 0.51 | 0.00 | 0.00 | 0.00 |
| 358 | 57.8 | 19.392 | 0.55 | 0.38 | 0.33 | 0.49 | 0.00 | 0.00 | 0.00 |
| 398 | 67.9 | 19.426 | 0.56 | 0.39 | 0.35 | 0.51 | 0.00 | 0.00 | 0.00 |
| 438 | 85.6 | 19.423 | 0.55 | 0.39 | 0.34 | 0.50 | 0.00 | 0.00 | 0.01 |
| 478 | 89.9 | 19.414 | 0.56 | 0.41 | 0.36 | 0.51 | 0.00 | 0.01 | 0.01 |
| 518 | 105.2 | 19.450 | 0.55 | 0.41 | 0.33 | 0.50 | 0.00 | 0.00 | 0.00 |
| 557 | 116.1 | 19.467 | 0.53 | 0.37 | 0.32 | 0.48 | 0.01 | 0.01 | 0.02 |
| 597 | 125.5 | 19.455 | 0.53 | 0.36 | 0.31 | 0.48 | 0.00 | 0.01 | 0.01 |
| 637 | 134.4 | 19.490 | 0.56 | 0.42 | 0.37 | 0.52 | 0.01 | 0.01 | 0.02 |
| 677 | 146.6 | 19.455 | 0.56 | 0.43 | 0.37 | 0.52 | 0.01 | 0.01 | 0.02 |
| 716 | 159.1 | 19.594 | 0.52 | 0.36 | 0.30 | 0.47 | 0.01 | 0.01 | 0.02 |
| 756 | 165.3 | 19.483 | 0.54 | 0.40 | 0.36 | 0.49 | 0.00 | 0.01 | 0.01 |
| 796 | 168.7 | 19.537 | 0.54 | 0.40 | 0.34 | 0.49 | 0.00 | 0.00 | 0.01 |
| 836 | 184.4 | 19.678 | 0.56 | 0.43 | 0.39 | 0.52 | 0.00 | 0.00 | 0.01 |
| 876 | 212.4 | 19.740 | 0.48 | 0.32 | 0.25 | 0.43 | 0.01 | 0.02 | 0.02 |
| 915 | 215.8 | 19.569 | 0.51 | 0.35 | 0.31 | 0.46 | 0.01 | 0.01 | 0.02 |
| 955 | 228.7 | 19.665 | 0.51 | 0.37 | 0.33 | 0.46 | 0.01 | 0.02 | 0.03 |
| 995 | 220.1 | 19.725 | 0.51 | 0.36 | 0.31 | 0.46 | 0.00 | 0.01 | 0.01 |
| 1035 | 246.0 | 19.724 | 0.52 | 0.39 | 0.33 | 0.48 | 0.01 | 0.01 | 0.02 |
| 1074 | 265.0 | 19.689 | 0.52 | 0.39 | 0.33 | 0.48 | 0.01 | 0.01 | 0.02 |
| 1114 | 271.7 | 19.894 | 0.51 | 0.37 | 0.30 | 0.46 | 0.02 | 0.02 | 0.04 |
| 1154 | 288.9 | 19.951 | 0.53 | 0.41 | 0.35 | 0.49 | 0.01 | 0.01 | 0.02 |
| 1194 | 297.6 | 20.094 | 0.49 | 0.37 | 0.30 | 0.45 | 0.01 | 0.02 | 0.03 |
| 1234 | 295.6 | 20.110 | 0.49 | 0.36 | 0.31 | 0.45 | 0.01 | 0.02 | 0.02 |
| 1273 | 324.1 | 19.976 | 0.49 | 0.37 | 0.30 | 0.45 | 0.01 | 0.02 | 0.02 |
| 1313 | 321.5 | 20.056 | 0.50 | 0.39 | 0.35 | 0.46 | 0.01 | 0.01 | 0.02 |
| 1353 | 352.4 | 19.986 | 0.50 | 0.42 | 0.36 | 0.47 | 0.01 | 0.02 | 0.03 |
| 1393 | 351.7 | 20.173 | 0.53 | 0.43 | 0.36 | 0.49 | 0.01 | 0.02 | 0.02 |
| 1433 | 356.5 | 19.946 | 0.51 | 0.41 | 0.36 | 0.48 | 0.01 | 0.02 | 0.03 |
| 1472 | 383.4 | 19.942 | 0.54 | 0.46 | 0.39 | 0.51 | 0.02 | 0.06 | 0.04 |
| 1512 | 388.8 | 20.087 | 0.50 | 0.43 | 0.38 | 0.48 | 0.02 | 0.35 | 0.07 |
| 1552 | 407.9 | 20.149 | 0.45 | 0.34 | 0.23 | 0.41 | 0.04 | 0.29 | 0.33 |
| 1592 | 433.3 | 20.462 | 0.52 | 0.47 | 0.34 | 0.50 | 0.02 | 0.68 | 0.14 |
| 1631 | 430.0 | 20.233 | 0.43 | 0.32 | 0.22 | 0.39 | 0.15 | 0.53 | 0.50 |
| 1671 | 468.6 | 20.707 | 0.39 | 0.24 | 0.15 | 0.34 | 0.26 | 0.19 | 0.32 |
| 1711 | 480.8 | 20.656 | 0.36 | 0.24 | 0.16 | 0.32 | 0.06 | 0.44 | 0.96 |
| 1751 | 468.4 | 20.563 | 0.24 | 0.11 | 0.06 | 0.20 | 0.47 | 0.97 | 3.00 |
| 1791 | 496.9 | 20.601 | 0.19 | 0.06 | 0.10 | 0.15 | 0.48 | 1.16 | 6.63 |
| 1830 | 523.0 | 20.783 | 0.20 | 0.09 | 0.07 | 0.17 | 0.08 | 2.31 | 5.59 |
| 1870 | 518.9 | 20.663 | 0.21 | 0.10 | 0.04 | 0.17 | 0.07 | 2.44 | 5.34 |
| 1910 | 515.5 | 20.633 | 0.20 | 0.09 | 0.08 | 0.16 | 0.03 | 0.72 | 4.83 |
| 1950 | 564.7 | 20.951 | 0.22 | 0.12 | 0.09 | 0.19 | 0.08 | 0.38 | 3.26 |
| 1989 | 557.2 | 20.510 | 0.24 | 0.11 | 0.10 | 0.20 | 0.15 | 1.81 | 6.46 |
| 2029 | 567.4 | 20.409 | 0.29 | 0.21 | 0.10 | 0.26 | 0.47 | 1.69 | 9.38 |
| 2069 | 601.6 | 20.797 | 0.27 | 0.16 | 0.12 | 0.24 | 0.78 | 2.79 | 7.40 |
| 2109 | 676.9 | 21.149 | 0.37 | 0.30 | 0.16 | 0.34 | 1.19 | 4.84 | 12.38 |
| 2149 | 745.1 | 21.383 | 0.16 | 0.12 | 0.09 | 0.14 | 4.47 | 7.11 | 13.64 |
| 2188 | 752.0 | 21.336 | 0.01 | 0.03 | 0.08 | 0.02 | 7.32 | 13.92 | 12.36 |
| 2228 | 786.6 | 21.438 | 0.01 | 0.01 | 0.09 | 0.01 | 11.62 | 16.88 | 21.52 |
| 2268 | 767.3 | 21.463 | 0.01 | 0.00 | 0.08 | 0.01 | 13.21 | 17.82 | 17.32 |
| 2308 | 798.3 | 21.618 | 0.02 | 0.00 | 0.09 | 0.02 | 14.41 | 21.07 | 23.53 |

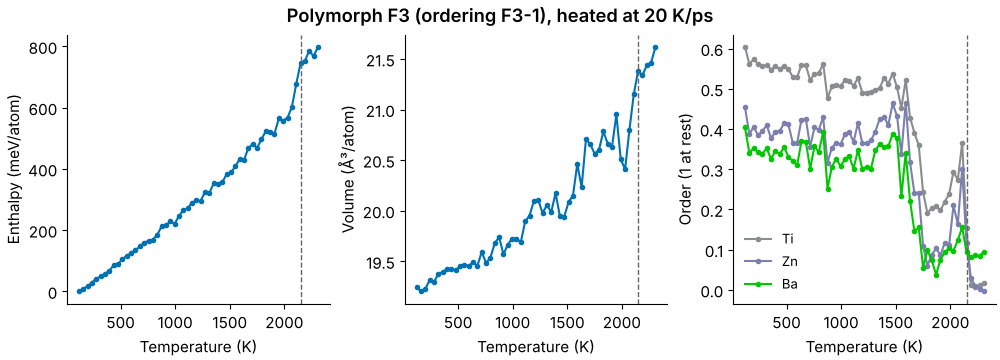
The enthalpy (from the first point), volume and each element's order as polymorph F3 (ordering F3-1) is heated at 20 K/ps in the learned potential. The dashed line, at 2149 K, is where the order's mean over the atoms falls under 0.25 for good.

Heated at 20 K/ps, the crystal lost its order at about 2149 K and flowed from there. A perfect crystal with no surface superheats at this rate, so it would melt below where it flowed.

Another run, with the order's mean over the atoms, and the least move among the elements:

| T (K) | Enthalpy (meV/atom) | V (Å³/atom) | Mean order | Move |
| --- | --- | --- | --- | --- |
| 120 | 0.0 | 19.283 | 0.67 | 0.00 |
| 160 | 8.3 | 19.186 | 0.50 | 0.03 |
| 199 | 19.2 | 19.230 | 0.49 | 0.04 |
| 239 | 28.5 | 19.251 | 0.49 | 0.00 |
| 279 | 39.1 | 19.308 | 0.49 | 0.00 |
| 319 | 54.0 | 19.343 | 0.51 | 0.00 |
| 358 | 58.9 | 19.270 | 0.51 | 0.00 |
| 398 | 70.9 | 19.377 | 0.51 | 0.00 |
| 438 | 85.3 | 19.317 | 0.49 | 0.00 |
| 478 | 94.5 | 19.432 | 0.52 | 0.00 |
| 518 | 102.4 | 19.409 | 0.48 | 0.00 |
| 557 | 111.2 | 19.471 | 0.48 | 0.00 |
| 597 | 120.4 | 19.492 | 0.48 | 0.00 |
| 637 | 138.5 | 19.488 | 0.49 | 0.01 |
| 677 | 142.7 | 19.557 | 0.45 | 0.00 |
| 716 | 155.9 | 19.549 | 0.41 | 0.02 |
| 756 | 171.7 | 19.628 | 0.46 | 0.00 |
| 796 | 180.2 | 19.633 | 0.50 | 0.03 |
| 836 | 186.7 | 19.606 | 0.49 | 0.00 |
| 876 | 193.9 | 19.522 | 0.45 | 0.01 |
| 915 | 200.7 | 19.624 | 0.45 | 0.01 |
| 955 | 220.8 | 19.732 | 0.47 | 0.00 |
| 995 | 231.8 | 19.753 | 0.50 | 0.01 |
| 1035 | 247.2 | 19.868 | 0.47 | 0.00 |
| 1074 | 239.7 | 19.729 | 0.43 | 0.01 |
| 1114 | 273.2 | 19.860 | 0.46 | 0.00 |
| 1154 | 287.4 | 19.892 | 0.42 | 0.05 |
| 1194 | 293.2 | 19.904 | 0.44 | 0.00 |
| 1234 | 295.9 | 19.766 | 0.45 | 0.05 |
| 1273 | 315.9 | 20.045 | 0.48 | 0.02 |
| 1313 | 346.8 | 20.131 | 0.50 | 0.05 |
| 1353 | 346.2 | 20.162 | 0.46 | 0.01 |
| 1393 | 337.7 | 20.291 | 0.46 | 0.02 |
| 1433 | 361.7 | 20.157 | 0.49 | 0.01 |
| 1472 | 381.2 | 20.259 | 0.41 | 0.01 |
| 1512 | 392.2 | 20.060 | 0.35 | 0.06 |
| 1552 | 408.0 | 20.118 | 0.48 | 0.03 |
| 1592 | 412.0 | 20.368 | 0.56 | 0.15 |
| 1631 | 461.7 | 20.234 | 0.55 | 0.04 |
| 1671 | 454.1 | 20.354 | 0.56 | 0.06 |
| 1711 | 471.5 | 20.565 | 0.56 | 0.22 |
| 1751 | 489.4 | 20.470 | 0.61 | 0.23 |
| 1791 | 494.1 | 20.629 | 0.65 | 0.25 |
| 1830 | 523.5 | 20.744 | 0.50 | 0.10 |
| 1870 | 553.3 | 20.866 | 0.39 | 0.20 |
| 1910 | 549.2 | 20.562 | 0.35 | 0.45 |
| 1950 | 555.4 | 20.605 | 0.31 | 0.36 |
| 1989 | 577.3 | 20.805 | 0.25 | 0.40 |
| 2029 | 626.1 | 20.756 | 0.25 | 1.05 |
| 2069 | 684.2 | 21.081 | 0.22 | 1.83 |
| 2109 | 727.5 | 21.260 | 0.04 | 5.36 |
| 2149 | 727.3 | 21.565 | 0.01 | 9.26 |
| 2188 | 742.5 | 21.425 | 0.02 | 10.90 |
| 2228 | 770.9 | 21.617 | 0.02 | 10.75 |

Another run, with the order's mean over the atoms, and the least move among the elements:

| T (K) | Enthalpy (meV/atom) | V (Å³/atom) | Mean order | Move |
| --- | --- | --- | --- | --- |
| 120 | 0.0 | 19.268 | 0.60 | 0.00 |
| 160 | 8.3 | 19.272 | 0.53 | 0.01 |
| 199 | 18.7 | 19.308 | 0.51 | 0.02 |
| 239 | 28.0 | 19.228 | 0.50 | 0.00 |
| 279 | 40.0 | 19.283 | 0.52 | 0.00 |
| 319 | 48.4 | 19.268 | 0.50 | 0.00 |
| 358 | 58.7 | 19.362 | 0.49 | 0.00 |
| 398 | 70.1 | 19.362 | 0.49 | 0.00 |
| 438 | 78.2 | 19.461 | 0.50 | 0.00 |
| 478 | 91.8 | 19.426 | 0.52 | 0.00 |
| 518 | 101.4 | 19.376 | 0.50 | 0.00 |
| 557 | 115.5 | 19.489 | 0.50 | 0.00 |
| 597 | 126.5 | 19.521 | 0.50 | 0.00 |
| 637 | 140.4 | 19.534 | 0.49 | 0.00 |
| 677 | 149.4 | 19.570 | 0.46 | 0.00 |
| 716 | 161.3 | 19.701 | 0.45 | 0.01 |
| 756 | 171.4 | 19.535 | 0.51 | 0.01 |
| 796 | 180.3 | 19.875 | 0.49 | 0.01 |
| 836 | 193.7 | 19.676 | 0.44 | 0.01 |
| 876 | 202.5 | 19.557 | 0.49 | 0.01 |
| 915 | 201.6 | 19.546 | 0.47 | 0.01 |
| 955 | 220.6 | 19.850 | 0.52 | 0.01 |
| 995 | 236.0 | 19.766 | 0.48 | 0.01 |
| 1035 | 238.5 | 19.702 | 0.49 | 0.01 |
| 1074 | 240.3 | 19.628 | 0.47 | 0.00 |
| 1114 | 262.3 | 19.798 | 0.44 | 0.01 |
| 1154 | 289.6 | 19.856 | 0.44 | 0.01 |
| 1194 | 298.1 | 19.917 | 0.47 | 0.01 |
| 1234 | 307.8 | 20.077 | 0.45 | 0.01 |
| 1273 | 319.0 | 20.091 | 0.44 | 0.01 |
| 1313 | 324.5 | 20.085 | 0.45 | 0.00 |
| 1353 | 335.9 | 20.099 | 0.45 | 0.01 |
| 1393 | 341.2 | 19.905 | 0.45 | 0.02 |
| 1433 | 350.4 | 19.902 | 0.45 | 0.01 |
| 1472 | 376.7 | 20.041 | 0.49 | 0.03 |
| 1512 | 392.0 | 20.043 | 0.49 | 0.01 |
| 1552 | 397.1 | 20.303 | 0.44 | 0.03 |
| 1592 | 417.8 | 20.113 | 0.44 | 0.02 |
| 1631 | 415.9 | 20.218 | 0.44 | 0.02 |
| 1671 | 441.9 | 20.242 | 0.36 | 0.05 |
| 1711 | 457.0 | 20.335 | 0.39 | 0.02 |
| 1751 | 457.3 | 20.424 | 0.46 | 0.07 |
| 1791 | 512.4 | 20.629 | 0.46 | 0.07 |
| 1830 | 505.1 | 20.667 | 0.49 | 0.07 |
| 1870 | 541.3 | 20.609 | 0.44 | 0.11 |
| 1910 | 571.3 | 20.813 | 0.43 | 0.25 |
| 1950 | 623.3 | 20.898 | 0.32 | 1.18 |
| 1989 | 618.1 | 20.472 | 0.28 | 3.47 |
| 2029 | 634.2 | 20.602 | 0.27 | 3.84 |
| 2069 | 653.2 | 20.761 | 0.25 | 4.51 |
| 2109 | 700.9 | 21.276 | 0.21 | 4.93 |
| 2149 | 738.8 | 21.447 | 0.10 | 7.99 |
| 2188 | 762.9 | 21.455 | 0.02 | 10.69 |
| 2228 | 776.6 | 21.516 | 0.03 | 11.61 |
| 2268 | 793.3 | 21.817 | 0.02 | 14.37 |
| 2308 | 790.9 | 21.467 | 0.01 | 13.99 |

Read in the same way, the runs give:

| Run | Order lost (K) | Flows (K) |
| --- | --- | --- |
| 1 | 2149 | 2149 |
| 2 | 2029 | 2069 |
| 3 | 2109 | 1989 |

Over 3 independent heating runs the order was lost at 2096 ± 35 K. That error is the runs' scatter, and leaves out the potential's own. It is the standard error of the mean, or half the step between rows if that is larger.

#### The crystal beside its own melt

A second copy of the box was melted, and cooled to 1510 K. That melt and the crystal were each followed there for 8 ps at zero pressure. The enthalpy is from the crystal at rest. Errors are from five blocks, and are doubled, since blocks so short are correlated.

|  | Enthalpy (meV/atom) | V (Å³/atom) |
| --- | --- | --- |
| Crystal | 414.8 ± 9.5 | 20.118 ± 0.127 |
| Melt | 571.7 ± 6.3 | 20.599 ± 0.072 |

So the heat of melting at that temperature is 571.7 − 414.8 = 157 ± 11 meV per atom, and the volume changes by 20.599/20.118 − 1 = 2%. A melt that is thick at that temperature may not have had time to settle, which those errors leave out.

A surface takes away the barrier to melting, so such a melt was stacked on a slab of the crystal 72.6 Å thick, cut across the c axis where that leaves the least dipole. That gave 918 atoms, 111.1 Å long, with two interfaces of 169 Å². Copies settled for 4 ps at each temperature and then ran for 40 ps at zero pressure. Melting takes up heat and freezing gives it out, so the enthalpy shows which side grows. The table has it in meV per atom, from the mean of each run's first three values.

| Time (ps) | 1200 K | 1350 K | 1500 K | 1650 K | 1800 K | 1960 K |
| --- | --- | --- | --- | --- | --- | --- |
| 1 | 3.3 | 10.6 | 1.2 | -6.2 | -2.4 | 0.4 |
| 3 | -1.7 | -0.6 | 8.4 | -2.1 | 2.4 | -4.6 |
| 5 | -1.6 | -10.0 | -9.6 | 8.2 | 0.0 | 4.2 |
| 7 | -1.7 | -3.6 | -2.2 | 6.1 | -3.7 | 9.6 |
| 9 | -4.0 | -10.9 | -2.8 | 1.7 | -10.4 | 19.6 |
| 11 | -7.6 | -12.2 | -1.2 | 3.5 | -8.9 | 20.6 |
| 13 | -1.2 | -16.6 | -9.1 | 7.4 | -16.3 | 31.6 |
| 15 | -10.3 | -25.7 | -3.3 | 6.7 | -10.9 | 38.5 |
| 17 | -10.5 | -17.5 | 4.4 | 17.8 | -0.5 | 34.5 |
| 19 | -20.1 | -12.7 | -1.2 | 2.7 | -9.7 | 44.3 |
| 21 | -13.4 | -10.3 | -7.6 | -2.7 | -3.0 | 48.5 |
| 23 | -7.6 | -11.4 | -6.6 | -1.0 | -10.5 | 63.1 |
| 25 | -10.8 | -9.2 | -8.3 | 0.1 | -8.2 | 47.1 |
| 27 | -16.6 | -14.5 | -16.4 | -10.5 | -7.9 | 34.9 |
| 29 | -19.3 | -12.3 | -21.8 | -5.6 | -9.6 | 38.4 |
| 31 | -19.3 | -10.5 | -17.6 | 0.6 | -3.9 | 46.3 |
| 33 | -15.3 | -11.1 | -15.1 | -6.4 | -14.5 | 52.4 |
| 35 | -16.4 | -15.7 | -5.5 | 4.4 | -1.3 | 56.6 |
| 37 | -16.0 | -19.6 | -19.6 | -5.0 | -11.4 | 41.7 |
| 39 | -12.6 | -15.6 | -18.5 | 2.3 | 1.7 | 54.0 |

The mean of the last three values, over the heat of melting of 157 meV per atom, is the run's rise, which is about the share of the box that melted between those times. It misses what melted sooner, so it can be small in a hot run whose slab has gone. Its error is from the scatter between successive values, taken 1.6 times since they are correlated. The table also gives the share of each element's atoms in the slab that ended within 1.5 Å of where they began, and the share of the melt's atoms within 0.7 Å of the crystal's lattice, carried on beyond its faces, at the start and at the end. A run melts if its rise is over 6% and over twice its error. If instead no element kept 30% of its places, its slab counts as gone, by melting while it settled, provided that a colder run melted. Otherwise it has only left its places, as sliding would do too. It grows if half the melt ends on the lattice, or if the enthalpy fell by 6% and the share on the lattice rose by 10 points, since a cold melt also gives out heat by relaxing.

| T (K) | Rise (%) | Ti kept (%) | Zn kept (%) | Ba kept (%) | Melt on the lattice (%) | Verdict |
| --- | --- | --- | --- | --- | --- | --- |
| 1200 | -10 ± 3 | 35 | 31 | 28 | 4 to 8 | steady |
| 1350 | -11 ± 3 | 58 | 50 | 50 | 4 to 5 | steady |
| 1500 | -9 ± 4 | 0 | 1 | 0 | 7 to 6 | left its places |
| 1650 | 0 ± 4 | 39 | 38 | 6 | 5 to 7 | steady |
| 1800 | -2 ± 4 | 0 | 0 | 0 | 4 to 3 | left its places |
| 1960 | 32 ± 5 | 1 | 0 | 0 | 3 to 5 | melts |

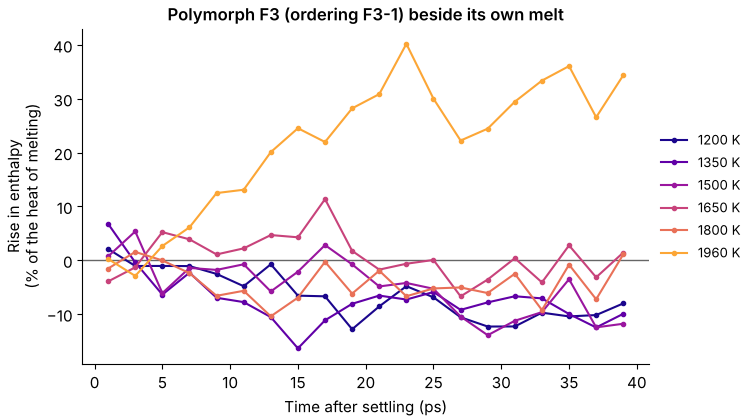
The enthalpy of a box of polymorph F3 (ordering F3-1) and its melt against time, at 6 temperatures, from each run's start and as a share of the heat of melting. A rising line is melting, and a falling one is growth or a relaxing melt. A level line is a slab that neither melts nor grows, or one that has already gone.

Beside its own melt it melted from 1960 K, and at 1800 K did not clearly melt in 40 ps. It was never seen to grow, so the melting point may be well below 1960 K, and below runs in which the slab stood. A complex crystal grows far more slowly than it melts, and a slab this thin can melt a little below the bulk. This is melting to a liquid of the same composition, and a real sample may first split into other compounds, which takes longer than any of these runs.

#### Runs at fixed temperatures

Independent runs began from the crystal at rest. Each settled for 10 ps and was measured for 20 ps at zero pressure, and then ran for 20 ps in its mean cell with a weak thermostat, so that the vibrations are undisturbed. The temperatures were chosen from the runs above. The enthalpy is measured from the crystal at rest, and errors are from five blocks.

| T set (K) | T found (K) | Enthalpy (meV/atom) | V (Å³/atom) | a (Å) | b (Å) | c (Å) | α (°) | β (°) | γ (°) |
| --- | --- | --- | --- | --- | --- | --- | --- | --- | --- |
| 300 | 298 | 71.6 ± 0.6 | 19.317 ± 0.010 | 4.185 ± 0.008 | 4.193 ± 0.008 | 37.906 ± 0.116 | 96.36 ± 0.07 | 96.46 ± 0.07 | 90.01 ± 0.03 |
| 650 | 660 | 168.6 ± 1.7 | 19.548 ± 0.029 | 4.195 ± 0.007 | 4.194 ± 0.006 | 37.784 ± 0.125 | 89.80 ± 0.14 | 89.85 ± 0.09 | 89.94 ± 0.09 |
| 975 | 987 | 259.1 ± 2.7 | 19.682 ± 0.030 | 4.248 ± 0.008 | 4.254 ± 0.011 | 37.293 ± 0.189 | 90.17 ± 0.05 | 96.67 ± 0.05 | 89.92 ± 0.10 |
| 1300 | 1292 | 348.3 ± 3.4 | 20.008 ± 0.020 | 4.232 ± 0.008 | 4.234 ± 0.005 | 38.197 ± 0.114 | 89.95 ± 0.17 | 96.20 ± 0.15 | 89.98 ± 0.11 |
| 1650 | 1648 | 476.3 ± 3.0 | 20.376 ± 0.040 | 4.285 ± 0.008 | 4.264 ± 0.017 | 37.955 ± 0.185 | 88.98 ± 0.45 | 89.72 ± 0.70 | 89.77 ± 0.16 |

A run that is still changing shows a drift. These are successive tenths of each measured stretch, as the enthalpy in meV per atom and V in Å³ per atom.

| Tenth | 300 K | 650 K | 975 K | 1300 K | 1650 K |
| --- | --- | --- | --- | --- | --- |
| 1 | 69.3, 19.284 | 164.8, 19.516 | 259.0, 19.606 | 352.5, 20.041 | 463.7, 20.197 |
| 2 | 72.7, 19.306 | 161.4, 19.545 | 259.1, 19.832 | 344.6, 20.107 | 481.8, 20.460 |
| 3 | 72.8, 19.332 | 166.5, 19.457 | 249.0, 19.750 | 362.6, 19.973 | 495.3, 20.288 |
| 4 | 74.4, 19.341 | 172.9, 19.477 | 256.8, 19.716 | 356.8, 20.029 | 470.6, 20.279 |
| 5 | 73.9, 19.322 | 175.9, 19.624 | 264.8, 19.690 | 355.8, 20.089 | 481.4, 20.417 |
| 6 | 70.3, 19.298 | 170.8, 19.498 | 255.3, 19.615 | 345.8, 19.905 | 475.5, 20.467 |
| 7 | 70.8, 19.291 | 169.3, 19.604 | 273.9, 19.715 | 335.5, 20.008 | 464.0, 20.323 |
| 8 | 71.3, 19.403 | 168.8, 19.684 | 262.9, 19.742 | 346.8, 20.024 | 469.2, 20.340 |
| 9 | 69.8, 19.337 | 167.6, 19.530 | 253.3, 19.578 | 344.4, 19.920 | 470.4, 20.558 |
| 10 | 70.7, 19.258 | 167.7, 19.542 | 256.6, 19.571 | 338.1, 19.981 | 490.6, 20.435 |

Straight lines were put through the runs at 300, 650, 975 and 1300 K. They take the two coldest runs, and further ones for as long as the framework stands, no element diffuses and the relaxed frame stays within 3 meV per atom of the coldest's (below). A line's slope is Σ (T − T̄) y / Σ (T − T̄)², where T is the temperature found and Σ (T − T̄)² = 548295 K². With y = ln V, the volume's expansion is 18.502/548295 = 34 ± 4 × 10⁻⁶/K. The same for a, b and c gives 14 ± 6, 13 ± 7 and 2 ± 16 × 10⁻⁶/K. With y the enthalpy in meV, the heat capacity is 152413/548295 = 0.2780 meV/K per atom, or 3.23 ± 0.05 k. The errors are from the blocks' errors, or from the points' scatter about the line where that is larger. These are means over that range with classical nuclei, and a classical harmonic crystal has exactly 3 k.

#### Whether it survives

The last frame of each run was relaxed at 0 K, cell and all. A crystal that only vibrated returns to its starting energy, one that gathered defects ends above it, and an end below it is a lower structure or distortion that this box can hold. The framework counts as standing if the order's mean over the atoms is over 0.2 and some element's is over 0.3.

| T (K) | Ti order | Zn order | Ba order | Mean order | Relaxed energy (meV/atom) | Relaxed V (Å³/atom) | Atoms off their sites |
| --- | --- | --- | --- | --- | --- | --- | --- |
| 300 | 0.56 | 0.37 | 0.31 | 0.50 | -6.3 | 19.113 | 72 Ti, 54 Zn, 18 Ba |
| 650 | 0.54 | 0.34 | 0.29 | 0.48 | -6.4 | 19.115 | 72 Ti, 54 Zn, 18 Ba |
| 975 | 0.51 | 0.35 | 0.27 | 0.46 | -6.3 | 19.112 | 72 Ti, 54 Zn, 18 Ba |
| 1300 | 0.50 | 0.38 | 0.27 | 0.46 | -6.4 | 19.121 | 72 Ti, 54 Zn, 18 Ba |
| 1650 | 0.42 | 0.30 | 0.15 | 0.38 | 12.5 | 19.151 | 90 Ti, 54 Zn, 15 Ba |

The framework stood for 50 ps at 300, 650, 975, 1300 and 1650 K. That from 1300 K ended 6.4 meV per atom below the starting structure, with 144 atoms more than 0.7 Å from any starting site of their element, and 300, 650 and 975 K gave a lower state too. That from 1650 K ended 12.5 meV per atom above the starting structure, with 159 atoms more than 0.7 Å from any starting site of their element. Zn diffused through the standing framework at 1650 K, with D = 6.5 × 10⁻⁶ cm²/s at 1650 K. Most Zn atoms were at some time over 1 Å from their first site at 1300 K, though no D was resolved. Wide swings, groups that turn or tilt, and a few hops can each do that. Ba diffused through the standing framework at 1650 K, with D = 2.8 × 10⁻⁵ cm²/s at 1650 K. Most Ba atoms were at some time over 1 Å from their first site at 300, 650, 975 and 1300 K, though no D was resolved. Wide swings, groups that turn or tilt, and a few hops can each do that.

#### Thermal motion

The atoms' paths were followed over the last 40 ps of each run.

The mean squared displacement of Ti, in Å²:

| Time (ps) | 300 K | 650 K | 975 K | 1300 K | 1650 K |
| --- | --- | --- | --- | --- | --- |
| 0.05 | 0.031 | 0.068 | 0.102 | 0.137 | 0.177 |
| 0.10 | 0.053 | 0.122 | 0.190 | 0.263 | 0.359 |
| 0.15 | 0.046 | 0.109 | 0.177 | 0.255 | 0.379 |
| 0.26 | 0.048 | 0.113 | 0.184 | 0.266 | 0.414 |
| 0.46 | 0.044 | 0.107 | 0.167 | 0.243 | 0.398 |
| 0.77 | 0.048 | 0.122 | 0.178 | 0.267 | 0.424 |
| 1.33 | 0.043 | 0.107 | 0.168 | 0.252 | 0.443 |
| 2.29 | 0.044 | 0.114 | 0.174 | 0.261 | 0.479 |
| 3.98 | 0.048 | 0.116 | 0.176 | 0.262 | 0.535 |
| 6.02 | 0.043 | 0.109 | 0.169 | 0.264 | 0.592 |
| 8.01 | 0.049 | 0.108 | 0.178 | 0.263 | 0.646 |
| 10.00 | 0.046 | 0.113 | 0.167 | 0.252 | 0.647 |
| 11.98 | 0.042 | 0.115 | 0.171 | 0.259 | 0.687 |
| 13.97 | 0.048 | 0.106 | 0.186 | 0.252 | 0.702 |
| 16.01 | 0.046 | 0.105 | 0.177 | 0.279 | 0.784 |

The mean squared displacement of Zn, in Å²:

| Time (ps) | 300 K | 650 K | 975 K | 1300 K | 1650 K |
| --- | --- | --- | --- | --- | --- |
| 0.05 | 0.027 | 0.057 | 0.085 | 0.113 | 0.146 |
| 0.10 | 0.068 | 0.147 | 0.220 | 0.297 | 0.393 |
| 0.15 | 0.083 | 0.183 | 0.281 | 0.384 | 0.539 |
| 0.26 | 0.060 | 0.143 | 0.242 | 0.337 | 0.583 |
| 0.46 | 0.069 | 0.169 | 0.269 | 0.380 | 0.720 |
| 0.77 | 0.065 | 0.159 | 0.233 | 0.350 | 0.877 |
| 1.33 | 0.059 | 0.143 | 0.229 | 0.342 | 1.115 |
| 2.29 | 0.063 | 0.157 | 0.241 | 0.367 | 1.549 |
| 3.98 | 0.064 | 0.156 | 0.241 | 0.380 | 2.166 |
| 6.02 | 0.060 | 0.150 | 0.233 | 0.402 | 2.876 |
| 8.01 | 0.065 | 0.145 | 0.245 | 0.415 | 3.564 |
| 10.00 | 0.065 | 0.154 | 0.235 | 0.416 | 4.245 |
| 11.98 | 0.061 | 0.157 | 0.235 | 0.447 | 5.268 |
| 13.97 | 0.063 | 0.150 | 0.254 | 0.464 | 5.962 |
| 16.01 | 0.062 | 0.148 | 0.241 | 0.467 | 6.794 |

The mean squared displacement of Ba, in Å²:

| Time (ps) | 300 K | 650 K | 975 K | 1300 K | 1650 K |
| --- | --- | --- | --- | --- | --- |
| 0.05 | 0.014 | 0.031 | 0.047 | 0.060 | 0.080 |
| 0.10 | 0.047 | 0.108 | 0.165 | 0.213 | 0.288 |
| 0.15 | 0.086 | 0.202 | 0.313 | 0.406 | 0.565 |
| 0.26 | 0.136 | 0.335 | 0.538 | 0.720 | 1.118 |
| 0.46 | 0.099 | 0.288 | 0.518 | 0.772 | 1.825 |
| 0.77 | 0.082 | 0.205 | 0.325 | 0.532 | 2.511 |
| 1.33 | 0.073 | 0.202 | 0.373 | 0.586 | 3.602 |
| 2.29 | 0.102 | 0.261 | 0.396 | 0.591 | 5.517 |
| 3.98 | 0.089 | 0.225 | 0.395 | 0.652 | 8.527 |
| 6.02 | 0.086 | 0.232 | 0.390 | 0.656 | 12.074 |
| 8.01 | 0.092 | 0.227 | 0.408 | 0.649 | 15.344 |
| 10.00 | 0.096 | 0.243 | 0.389 | 0.594 | 18.479 |
| 11.98 | 0.079 | 0.252 | 0.399 | 0.730 | 22.219 |
| 13.97 | 0.086 | 0.249 | 0.393 | 0.616 | 25.181 |
| 16.01 | 0.092 | 0.242 | 0.369 | 0.699 | 28.362 |

U is the variance of an atom's position along one direction, for the atoms that kept to one site, with their mean position over each picosecond within 1 Å of it, and B = 8π²U is the thermal factor that diffraction would measure. Their errors are from the scatter among copies of one site, and from how far the run was off its temperature, and are doubled, since the copies don't move independently. The counts and the furthest move compare an atom's mean position in the last picosecond with that in the first, so they leave out vibration and fast turning. D is a sixth of the slope of the mean squared displacement, between a tenth and four tenths of the run. It is resolved if it's over three times its error, from resampling the atoms, and ten atoms went beyond 2 Å, or if it's over twice its error and five went beyond 6 Å. The element then diffuses if two went beyond 6 Å, and otherwise D is an upper limit. Short of that, it changes place if any atom went beyond 2 Å, and strays if over a quarter of its atoms didn't keep to one site. Otherwise it vibrates, off its site if half its atoms ended over 0.5 Å from any.

| T (K) | Element | Atoms | Kept one site | Median from a site (Å) | U (Å²) | B (Å²) | Over 2 Å | Over 6 Å | Furthest (Å) | D (cm²/s) | Verdict |
| --- | --- | --- | --- | --- | --- | --- | --- | --- | --- | --- | --- |
| 300 | Ti | 216 | 160 | 0.56 | 0.0068 ± 0.0001 | 0.54 ± 0.01 | 0 | 0 | 0.1 | not resolved | strays |
| 300 | Zn | 72 | 54 | 0.79 | 0.0087 ± 0.0002 | 0.68 ± 0.01 | 0 | 0 | 0.1 | not resolved | vibrates off its site |
| 300 | Ba | 18 | 0 | 1.39 | none | none | 0 | 0 | 0.2 | not resolved | strays |
| 650 | Ti | 216 | 144 | 0.60 | 0.0162 ± 0.0005 | 1.28 ± 0.04 | 0 | 0 | 0.2 | not resolved | strays |
| 650 | Zn | 72 | 54 | 0.86 | 0.0201 ± 0.0006 | 1.59 ± 0.05 | 0 | 0 | 0.2 | not resolved | vibrates off its site |
| 650 | Ba | 18 | 0 | 1.43 | none | none | 0 | 0 | 0.3 | not resolved | strays |
| 975 | Ti | 216 | 147 | 0.55 | 0.0260 ± 0.0006 | 2.05 ± 0.05 | 0 | 0 | 0.3 | not resolved | strays |
| 975 | Zn | 72 | 54 | 0.79 | 0.0305 ± 0.0008 | 2.41 ± 0.06 | 0 | 0 | 0.4 | not resolved | vibrates off its site |
| 975 | Ba | 18 | 0 | 1.39 | none | none | 0 | 0 | 0.4 | not resolved | strays |
| 1300 | Ti | 216 | 144 | 0.54 | 0.0381 ± 0.0005 | 3.01 ± 0.04 | 0 | 0 | 0.3 | not resolved | strays |
| 1300 | Zn | 72 | 21 | 0.78 | 0.0401 ± 0.0010 | 3.17 ± 0.08 | 0 | 0 | 0.4 | not resolved | strays |
| 1300 | Ba | 18 | 0 | 1.35 | none | none | 0 | 0 | 0.4 | not resolved | strays |
| 1650 | Ti | 216 | 126 | 0.66 | 0.0584 ± 0.0004 | 4.61 ± 0.03 | 8 | 0 | 4.2 | not resolved | changes place |
| 1650 | Zn | 72 | 18 | 0.90 | 0.0579 ± 0.0016 | 4.57 ± 0.12 | 18 | 10 | 15.9 | 6.48e-6 ± 2.02e-6 | diffuses |
| 1650 | Ba | 18 | 0 | 1.54 | none | none | 18 | 10 | 20.2 | 2.76e-5 ± 7.64e-6 | diffuses |

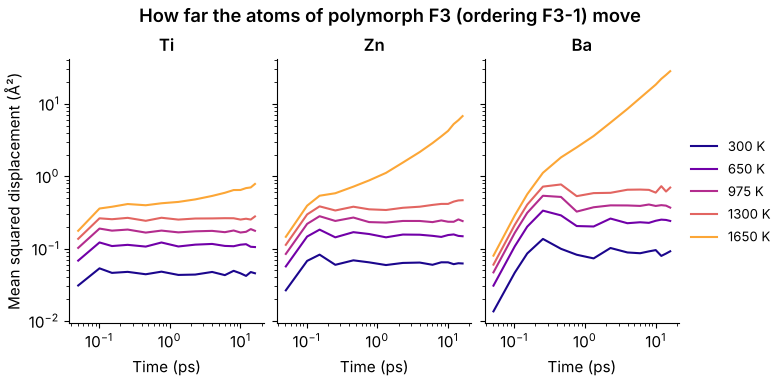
Each element's mean squared displacement against time in polymorph F3 (ordering F3-1), with no defects put in. A level line is bounded motion, such as vibration or a group's turning, and one that keeps rising is hopping, diffusion or the sliding of layers or chains.

#### Radial distributions

g(r) is the density of one element's atoms at a distance r from another's, over their mean density. It was gathered in the mean cell in steps of 0.05 Å, and is printed in steps of 0.1 Å from the first that isn't empty.

At 300 K:

| r (Å) | Ti–Ti | Ti–Zn | Ti–Ba | Zn–Zn | Zn–Ba | Ba–Ba |
| --- | --- | --- | --- | --- | --- | --- |
| 2.55 | 0.01 | 0.29 | 0 | 0.02 | 0 | 0 |
| 2.65 | 0.28 | 3.19 | 0 | 0.27 | 0 | 0 |
| 2.75 | 2.93 | 8.02 | 0 | 1.89 | 0 | 0 |
| 2.85 | 7.70 | 6.12 | 0 | 5.12 | 0 | 0 |
| 2.95 | 8.10 | 1.74 | 0 | 7.27 | 0 | 0 |
| 3.05 | 3.92 | 0.26 | 0 | 5.15 | 0.14 | 0 |
| 3.15 | 0.85 | 0.02 | 0 | 2.15 | 1.39 | 0 |
| 3.25 | 0.11 | 0 | 0 | 0.46 | 4.90 | 0 |
| 3.35 | 0.01 | 0.01 | 0 | 0.06 | 7.27 | 0 |
| 3.45 | 0.06 | 0.04 | 0 | 0 | 5.78 | 0 |
| 3.55 | 0.19 | 0.17 | 0 | 0.01 | 2.67 | 0 |
| 3.65 | 0.28 | 0.51 | 0.01 | 0.01 | 0.67 | 0 |
| 3.75 | 0.21 | 0.83 | 0.13 | 0.04 | 0.10 | 0.13 |
| 3.85 | 0.17 | 0.72 | 0.48 | 0.24 | 0.02 | 1.15 |
| 3.95 | 0.42 | 0.32 | 1.16 | 0.94 | 0 | 4.89 |
| 4.05 | 1.12 | 0.08 | 1.41 | 2.63 | 0 | 10.63 |
| 4.15 | 1.86 | 0 | 1.20 | 4.37 | 0 | 15.37 |
| 4.25 | 1.56 | 0 | 0.60 | 3.95 | 0 | 15.36 |
| 4.35 | 0.65 | 0 | 0.22 | 1.97 | 0 | 10.51 |
| 4.45 | 0.16 | 0.02 | 0.05 | 0.61 | 0 | 9.04 |
| 4.55 | 0.27 | 0.20 | 0 | 0.14 | 0 | 11.32 |
| 4.65 | 0.64 | 1.03 | 0 | 0.02 | 0 | 11.13 |
| 4.75 | 0.75 | 2.40 | 0 | 0 | 0.02 | 9.50 |
| 4.85 | 0.88 | 3.34 | 0 | 0 | 0.08 | 5.52 |
| 4.95 | 2.31 | 4.24 | 0 | 0 | 0.24 | 2.35 |
| 5.05 | 3.92 | 4.31 | 0.01 | 0 | 0.34 | 0.72 |
| 5.15 | 3.06 | 2.35 | 0.04 | 0 | 0.50 | 0.18 |
| 5.25 | 1.16 | 0.66 | 0.12 | 0 | 0.47 | 0.04 |
| 5.35 | 0.27 | 0.16 | 0.18 | 0 | 0.41 | 0 |
| 5.45 | 0.33 | 0.42 | 0.23 | 0.01 | 0.21 | 0.04 |
| 5.55 | 0.59 | 1.28 | 0.26 | 0.07 | 0.10 | 0.38 |
| 5.65 | 0.60 | 1.69 | 0.62 | 0.36 | 0.03 | 1.33 |
| 5.75 | 0.95 | 1.01 | 1.26 | 1.37 | 0 | 4.35 |
| 5.85 | 1.80 | 0.29 | 1.58 | 3.19 | 0 | 6.47 |
| 5.95 | 1.99 | 0.07 | 1.26 | 4.36 | 0 | 8.64 |

At 650 K:

| r (Å) | Ti–Ti | Ti–Zn | Ti–Ba | Zn–Zn | Zn–Ba | Ba–Ba |
| --- | --- | --- | --- | --- | --- | --- |
| 2.35 | 0 | 0.01 | 0 | 0 | 0 | 0 |
| 2.45 | 0.01 | 0.14 | 0 | 0.06 | 0 | 0 |
| 2.55 | 0.16 | 1.11 | 0 | 0.40 | 0 | 0 |
| 2.65 | 1.16 | 3.55 | 0 | 1.43 | 0 | 0 |
| 2.75 | 3.65 | 5.65 | 0 | 2.96 | 0 | 0 |
| 2.85 | 6.11 | 4.93 | 0 | 4.22 | 0.05 | 0 |
| 2.95 | 6.15 | 2.78 | 0 | 4.92 | 0.32 | 0 |
| 3.05 | 4.07 | 1.06 | 0 | 3.92 | 0.93 | 0 |
| 3.15 | 1.88 | 0.33 | 0 | 2.68 | 2.68 | 0 |
| 3.25 | 0.64 | 0.10 | 0 | 1.31 | 4.38 | 0 |
| 3.35 | 0.20 | 0.06 | 0 | 0.58 | 4.62 | 0 |
| 3.45 | 0.10 | 0.09 | 0.02 | 0.20 | 4.04 | 0 |
| 3.55 | 0.14 | 0.20 | 0.06 | 0.12 | 2.78 | 0.05 |
| 3.65 | 0.20 | 0.41 | 0.17 | 0.15 | 1.71 | 0.67 |
| 3.75 | 0.28 | 0.55 | 0.33 | 0.35 | 0.98 | 1.61 |
| 3.85 | 0.39 | 0.56 | 0.57 | 0.69 | 0.40 | 3.59 |
| 3.95 | 0.67 | 0.43 | 0.73 | 1.47 | 0.10 | 6.22 |
| 4.05 | 1.06 | 0.24 | 0.89 | 2.30 | 0.04 | 9.11 |
| 4.15 | 1.30 | 0.10 | 0.85 | 3.02 | 0.01 | 11.89 |
| 4.25 | 1.21 | 0.03 | 0.71 | 2.75 | 0 | 12.49 |
| 4.35 | 0.81 | 0.04 | 0.46 | 2.07 | 0 | 11.95 |
| 4.45 | 0.50 | 0.14 | 0.27 | 1.21 | 0.02 | 9.99 |
| 4.55 | 0.39 | 0.48 | 0.12 | 0.58 | 0.01 | 8.74 |
| 4.65 | 0.54 | 1.19 | 0.05 | 0.25 | 0.03 | 9.16 |
| 4.75 | 0.86 | 2.10 | 0.02 | 0.08 | 0.08 | 7.16 |
| 4.85 | 1.43 | 3.09 | 0.01 | 0.03 | 0.10 | 5.29 |
| 4.95 | 2.26 | 3.70 | 0.02 | 0.01 | 0.21 | 4.58 |
| 5.05 | 2.71 | 3.41 | 0.03 | 0.01 | 0.21 | 2.85 |
| 5.15 | 2.51 | 2.41 | 0.06 | 0.01 | 0.30 | 1.40 |
| 5.25 | 1.61 | 1.41 | 0.10 | 0.02 | 0.35 | 0.96 |
| 5.35 | 0.87 | 0.76 | 0.17 | 0.03 | 0.33 | 0.76 |
| 5.45 | 0.54 | 0.72 | 0.26 | 0.12 | 0.23 | 1.07 |
| 5.55 | 0.58 | 1.01 | 0.48 | 0.34 | 0.19 | 1.57 |
| 5.65 | 0.75 | 1.14 | 0.71 | 0.77 | 0.19 | 2.68 |
| 5.75 | 1.03 | 0.98 | 0.97 | 1.54 | 0.09 | 3.59 |
| 5.85 | 1.37 | 0.61 | 1.11 | 2.29 | 0.04 | 4.56 |
| 5.95 | 1.45 | 0.33 | 1.07 | 2.86 | 0.03 | 4.56 |

At 975 K:

| r (Å) | Ti–Ti | Ti–Zn | Ti–Ba | Zn–Zn | Zn–Ba | Ba–Ba |
| --- | --- | --- | --- | --- | --- | --- |
| 2.35 | 0.01 | 0.05 | 0 | 0.05 | 0 | 0 |
| 2.45 | 0.08 | 0.45 | 0 | 0.14 | 0 | 0 |
| 2.55 | 0.53 | 1.73 | 0 | 0.73 | 0 | 0 |
| 2.65 | 1.72 | 3.48 | 0 | 1.55 | 0 | 0 |
| 2.75 | 3.66 | 4.65 | 0 | 2.48 | 0.02 | 0 |
| 2.85 | 5.01 | 4.23 | 0 | 3.29 | 0.16 | 0 |
| 2.95 | 4.90 | 2.76 | 0 | 3.78 | 0.60 | 0 |
| 3.05 | 3.68 | 1.44 | 0 | 3.38 | 1.59 | 0 |
| 3.15 | 2.39 | 0.63 | 0 | 2.93 | 2.56 | 0 |
| 3.25 | 1.22 | 0.27 | 0.01 | 1.98 | 3.57 | 0 |
| 3.35 | 0.62 | 0.19 | 0.04 | 1.16 | 4.00 | 0.05 |
| 3.45 | 0.32 | 0.26 | 0.09 | 0.66 | 3.81 | 0.20 |
| 3.55 | 0.27 | 0.35 | 0.18 | 0.28 | 2.60 | 0.48 |
| 3.65 | 0.27 | 0.43 | 0.34 | 0.23 | 1.66 | 0.95 |
| 3.75 | 0.32 | 0.44 | 0.48 | 0.40 | 1.25 | 1.97 |
| 3.85 | 0.43 | 0.42 | 0.66 | 0.69 | 0.62 | 3.99 |
| 3.95 | 0.57 | 0.31 | 0.74 | 1.19 | 0.35 | 6.38 |
| 4.05 | 0.79 | 0.22 | 0.79 | 1.65 | 0.16 | 8.29 |
| 4.15 | 0.94 | 0.11 | 0.65 | 2.27 | 0.06 | 10.02 |
| 4.25 | 0.97 | 0.09 | 0.52 | 2.31 | 0.05 | 11.40 |
| 4.35 | 0.92 | 0.17 | 0.38 | 2.18 | 0.08 | 12.23 |
| 4.45 | 0.78 | 0.36 | 0.27 | 1.62 | 0.08 | 11.86 |
| 4.55 | 0.70 | 0.75 | 0.14 | 1.03 | 0.11 | 10.04 |
| 4.65 | 0.77 | 1.31 | 0.09 | 0.57 | 0.16 | 8.72 |
| 4.75 | 1.01 | 1.91 | 0.06 | 0.29 | 0.16 | 7.71 |
| 4.85 | 1.39 | 2.49 | 0.04 | 0.15 | 0.22 | 4.80 |
| 4.95 | 1.85 | 2.80 | 0.07 | 0.07 | 0.28 | 3.88 |
| 5.05 | 2.11 | 2.79 | 0.08 | 0.04 | 0.28 | 2.92 |
| 5.15 | 2.05 | 2.41 | 0.09 | 0.03 | 0.28 | 1.75 |
| 5.25 | 1.71 | 1.88 | 0.15 | 0.04 | 0.27 | 0.94 |
| 5.35 | 1.25 | 1.39 | 0.23 | 0.13 | 0.20 | 0.93 |
| 5.45 | 0.96 | 1.13 | 0.32 | 0.27 | 0.17 | 1.04 |
| 5.55 | 0.83 | 1.05 | 0.52 | 0.56 | 0.13 | 1.35 |
| 5.65 | 0.93 | 1.04 | 0.70 | 0.96 | 0.10 | 2.02 |
| 5.75 | 1.09 | 0.90 | 0.92 | 1.47 | 0.07 | 2.89 |
| 5.85 | 1.23 | 0.67 | 1.00 | 2.04 | 0.09 | 3.12 |
| 5.95 | 1.26 | 0.48 | 1.05 | 2.29 | 0.17 | 3.69 |

At 1300 K:

| r (Å) | Ti–Ti | Ti–Zn | Ti–Ba | Zn–Zn | Zn–Ba | Ba–Ba |
| --- | --- | --- | --- | --- | --- | --- |
| 2.25 | 0 | 0.01 | 0 | 0.01 | 0 | 0 |
| 2.35 | 0.04 | 0.14 | 0 | 0.17 | 0 | 0 |
| 2.45 | 0.21 | 0.67 | 0 | 0.50 | 0 | 0 |
| 2.55 | 0.79 | 1.80 | 0 | 1.07 | 0 | 0 |
| 2.65 | 2.03 | 3.16 | 0 | 1.95 | 0.01 | 0 |
| 2.75 | 3.59 | 3.83 | 0 | 2.79 | 0.13 | 0 |
| 2.85 | 4.52 | 3.68 | 0 | 3.31 | 0.41 | 0 |
| 2.95 | 4.41 | 2.83 | 0 | 3.40 | 0.82 | 0 |
| 3.05 | 3.54 | 1.78 | 0 | 2.99 | 1.71 | 0 |
| 3.15 | 2.37 | 1.01 | 0.02 | 2.58 | 2.67 | 0 |
| 3.25 | 1.39 | 0.52 | 0.03 | 1.90 | 3.22 | 0 |
| 3.35 | 0.84 | 0.32 | 0.05 | 1.30 | 3.29 | 0.22 |
| 3.45 | 0.48 | 0.25 | 0.14 | 0.80 | 2.97 | 0.31 |
| 3.55 | 0.35 | 0.25 | 0.19 | 0.56 | 2.32 | 0.97 |
| 3.65 | 0.32 | 0.31 | 0.31 | 0.50 | 1.83 | 1.42 |
| 3.75 | 0.37 | 0.38 | 0.39 | 0.71 | 1.41 | 3.57 |
| 3.85 | 0.54 | 0.39 | 0.52 | 0.93 | 0.85 | 4.67 |
| 3.95 | 0.65 | 0.36 | 0.59 | 1.31 | 0.54 | 6.21 |
| 4.05 | 0.79 | 0.29 | 0.63 | 1.57 | 0.33 | 8.05 |
| 4.15 | 0.90 | 0.24 | 0.58 | 2.04 | 0.21 | 9.29 |
| 4.25 | 0.91 | 0.19 | 0.49 | 1.95 | 0.19 | 9.98 |
| 4.35 | 0.81 | 0.25 | 0.44 | 1.91 | 0.10 | 9.85 |
| 4.45 | 0.76 | 0.41 | 0.32 | 1.37 | 0.09 | 8.47 |
| 4.55 | 0.74 | 0.74 | 0.23 | 1.01 | 0.07 | 9.20 |
| 4.65 | 0.85 | 1.25 | 0.17 | 0.72 | 0.14 | 7.36 |
| 4.75 | 1.11 | 1.82 | 0.12 | 0.39 | 0.15 | 7.16 |
| 4.85 | 1.44 | 2.37 | 0.09 | 0.23 | 0.11 | 5.61 |
| 4.95 | 1.76 | 2.67 | 0.09 | 0.13 | 0.15 | 4.26 |
| 5.05 | 1.99 | 2.63 | 0.08 | 0.07 | 0.21 | 4.31 |
| 5.15 | 1.88 | 2.33 | 0.12 | 0.08 | 0.20 | 3.45 |
| 5.25 | 1.63 | 1.96 | 0.19 | 0.12 | 0.20 | 2.52 |
| 5.35 | 1.32 | 1.50 | 0.25 | 0.18 | 0.21 | 2.15 |
| 5.45 | 1.04 | 1.19 | 0.38 | 0.37 | 0.24 | 1.78 |
| 5.55 | 0.95 | 1.05 | 0.49 | 0.55 | 0.26 | 2.17 |
| 5.65 | 0.93 | 1.00 | 0.62 | 0.88 | 0.18 | 2.73 |
| 5.75 | 1.02 | 0.84 | 0.77 | 1.25 | 0.21 | 2.92 |
| 5.85 | 1.12 | 0.74 | 0.81 | 1.54 | 0.21 | 3.00 |
| 5.95 | 1.13 | 0.58 | 0.83 | 1.96 | 0.24 | 3.25 |

At 1650 K:

| r (Å) | Ti–Ti | Ti–Zn | Ti–Ba | Zn–Zn | Zn–Ba | Ba–Ba |
| --- | --- | --- | --- | --- | --- | --- |
| 2.15 | 0.01 | 0.01 | 0 | 0.06 | 0 | 0 |
| 2.25 | 0.02 | 0.05 | 0 | 0.26 | 0 | 0 |
| 2.35 | 0.13 | 0.26 | 0 | 0.53 | 0 | 0 |
| 2.45 | 0.43 | 0.98 | 0 | 1.02 | 0 | 0 |
| 2.55 | 1.26 | 1.97 | 0 | 1.68 | 0.01 | 0 |
| 2.65 | 2.22 | 2.82 | 0.01 | 2.42 | 0.07 | 0 |
| 2.75 | 3.28 | 3.39 | 0.02 | 2.98 | 0.23 | 0 |
| 2.85 | 3.93 | 3.02 | 0.03 | 2.81 | 0.34 | 0 |
| 2.95 | 3.71 | 2.59 | 0.05 | 3.09 | 0.87 | 0.07 |
| 3.05 | 3.12 | 1.87 | 0.12 | 2.68 | 1.13 | 0.20 |
| 3.15 | 2.39 | 1.24 | 0.18 | 2.66 | 1.78 | 0.25 |
| 3.25 | 1.67 | 0.81 | 0.22 | 1.93 | 1.91 | 1.42 |
| 3.35 | 1.14 | 0.54 | 0.30 | 1.48 | 2.12 | 1.89 |
| 3.45 | 0.75 | 0.43 | 0.34 | 1.16 | 1.95 | 2.52 |
| 3.55 | 0.55 | 0.34 | 0.36 | 1.02 | 1.79 | 3.32 |
| 3.65 | 0.49 | 0.34 | 0.44 | 0.77 | 1.56 | 5.16 |
| 3.75 | 0.48 | 0.34 | 0.37 | 0.71 | 1.31 | 5.29 |
| 3.85 | 0.54 | 0.36 | 0.35 | 0.98 | 1.01 | 5.57 |
| 3.95 | 0.60 | 0.32 | 0.34 | 1.06 | 0.87 | 7.61 |
| 4.05 | 0.70 | 0.30 | 0.32 | 1.36 | 0.79 | 6.29 |
| 4.15 | 0.72 | 0.30 | 0.30 | 1.40 | 0.72 | 6.85 |
| 4.25 | 0.79 | 0.32 | 0.28 | 1.56 | 0.58 | 6.82 |
| 4.35 | 0.82 | 0.42 | 0.27 | 1.44 | 0.55 | 6.15 |
| 4.45 | 0.86 | 0.61 | 0.24 | 1.28 | 0.47 | 6.06 |
| 4.55 | 0.87 | 0.87 | 0.28 | 1.05 | 0.44 | 5.42 |
| 4.65 | 1.01 | 1.23 | 0.25 | 0.81 | 0.42 | 5.15 |
| 4.75 | 1.21 | 1.59 | 0.27 | 0.60 | 0.38 | 4.91 |
| 4.85 | 1.42 | 1.94 | 0.28 | 0.42 | 0.43 | 3.66 |
| 4.95 | 1.59 | 2.17 | 0.30 | 0.34 | 0.37 | 3.75 |
| 5.05 | 1.68 | 2.25 | 0.30 | 0.28 | 0.41 | 3.68 |
| 5.15 | 1.70 | 2.07 | 0.32 | 0.29 | 0.44 | 4.08 |
| 5.25 | 1.57 | 1.89 | 0.37 | 0.28 | 0.40 | 3.18 |
| 5.35 | 1.39 | 1.65 | 0.44 | 0.40 | 0.48 | 2.73 |
| 5.45 | 1.26 | 1.43 | 0.44 | 0.52 | 0.52 | 2.95 |
| 5.55 | 1.14 | 1.22 | 0.48 | 0.72 | 0.53 | 2.85 |
| 5.65 | 1.11 | 1.08 | 0.53 | 0.89 | 0.58 | 2.59 |
| 5.75 | 1.09 | 0.95 | 0.55 | 1.10 | 0.53 | 2.53 |
| 5.85 | 1.10 | 0.78 | 0.58 | 1.29 | 0.59 | 2.64 |
| 5.95 | 1.10 | 0.69 | 0.54 | 1.50 | 0.67 | 2.74 |

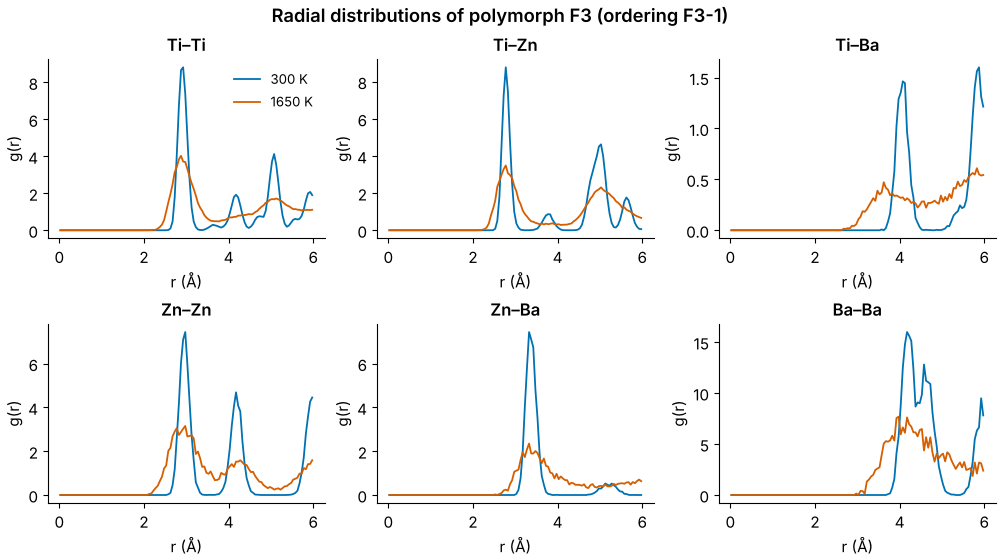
The radial distribution of each pair of elements in polymorph F3 (ordering F3-1), at 300 and 1650 K.

The number of neighbours is the integral of 4πr²ρ g(r) out to the minimum after the first peak, on the finer steps. A peak under 0.8 doesn't count, and a pair is left out unless g(r), smoothed, then falls to under 1 and under 0.6 of the peak within the range gathered.

| T (K) | Pair | Peak (Å) | Height | Minimum (Å) | Of the second round the first | Of the first round the second |
| --- | --- | --- | --- | --- | --- | --- |
| 300 | Ti–Ti | 2.93 | 8.8 | 3.40 | 9.34 | 9.34 |
| 650 | Ti–Ti | 2.93 | 6.5 | 3.50 | 9.38 | 9.38 |
| 975 | Ti–Ti | 2.88 | 5.2 | 3.60 | 9.55 | 9.55 |
| 1300 | Ti–Ti | 2.88 | 4.7 | 3.65 | 9.58 | 9.58 |
| 1650 | Ti–Ti | 2.88 | 4.0 | 3.75 | 9.81 | 9.81 |
| 300 | Ti–Zn | 2.78 | 8.8 | 3.30 | 2.33 | 7.00 |
| 650 | Ti–Zn | 2.78 | 5.9 | 4.30 | 2.91 | 8.74 |
| 975 | Ti–Zn | 2.73 | 4.7 | 4.25 | 2.91 | 8.74 |
| 1300 | Ti–Zn | 2.83 | 4.0 | 4.25 | 2.89 | 8.67 |
| 1650 | Ti–Zn | 2.78 | 3.5 | 4.15 | 2.81 | 8.44 |
| 300 | Ti–Ba | 4.08 | 1.5 | 4.80 | 0.33 | 4.00 |
| 650 | Ti–Ba | 4.03 | 0.9 | 4.85 | 0.33 | 3.99 |
| 300 | Zn–Zn | 2.98 | 7.4 | 3.55 | 3.00 | 3.00 |
| 650 | Zn–Zn | 2.93 | 4.9 | 3.60 | 3.02 | 3.02 |
| 975 | Zn–Zn | 2.98 | 4.0 | 3.65 | 3.04 | 3.04 |
| 1300 | Zn–Zn | 2.93 | 3.5 | 3.65 | 3.10 | 3.10 |
| 1650 | Zn–Zn | 2.98 | 3.2 | 3.75 | 3.49 | 3.49 |
| 300 | Zn–Ba | 3.33 | 7.4 | 4.15 | 1.00 | 4.00 |
| 650 | Zn–Ba | 3.28 | 4.8 | 4.35 | 1.00 | 4.00 |
| 975 | Zn–Ba | 3.38 | 4.3 | 4.25 | 1.00 | 4.00 |
| 1300 | Zn–Ba | 3.38 | 3.4 | 4.50 | 1.00 | 4.00 |
| 1650 | Zn–Ba | 3.33 | 2.3 | 4.95 | 1.07 | 4.27 |
| 650 | Ba–Ba | 4.23 | 13.2 | 5.35 | 7.98 | 7.98 |
| 975 | Ba–Ba | 4.33 | 13.0 | 5.35 | 7.98 | 7.98 |

#### Vibrational spectra

Each element's spectrum is the power of the Fourier transform of its velocities, in overlapping windows of 4 ps, with the frequencies corrected for the time step. For comparison the 918 harmonic modes of the same box were found at 0 K by finite displacements, up to 8.4 THz, and none is imaginary beyond 0.3i THz. The difference between the two is from expansion and anharmonic motion.

The spectrum of Ti in 1/THz, smoothed by a Gaussian of σ = 0.15 THz, up to 9.6 THz and without the empty rows:

| THz | Harmonic | 300 K | 650 K | 975 K | 1300 K | 1650 K |
| --- | --- | --- | --- | --- | --- | --- |
| 0.12 | 0.006 | 0.000 | 0.000 | 0.000 | 0.001 | 0.002 |
| 0.38 | 0.003 | 0.001 | 0.004 | 0.002 | 0.003 | 0.005 |
| 0.62 | 0.002 | 0.005 | 0.009 | 0.004 | 0.007 | 0.010 |
| 0.88 | 0.003 | 0.006 | 0.008 | 0.006 | 0.009 | 0.016 |
| 1.12 | 0.006 | 0.006 | 0.008 | 0.010 | 0.013 | 0.025 |
| 1.38 | 0.009 | 0.009 | 0.013 | 0.018 | 0.024 | 0.039 |
| 1.62 | 0.014 | 0.018 | 0.023 | 0.030 | 0.038 | 0.054 |
| 1.88 | 0.020 | 0.031 | 0.038 | 0.043 | 0.052 | 0.070 |
| 2.12 | 0.036 | 0.046 | 0.053 | 0.058 | 0.068 | 0.084 |
| 2.38 | 0.048 | 0.061 | 0.062 | 0.075 | 0.082 | 0.092 |
| 2.62 | 0.069 | 0.077 | 0.074 | 0.088 | 0.090 | 0.097 |
| 2.88 | 0.085 | 0.086 | 0.083 | 0.092 | 0.093 | 0.106 |
| 3.12 | 0.079 | 0.073 | 0.086 | 0.092 | 0.098 | 0.119 |
| 3.38 | 0.067 | 0.067 | 0.089 | 0.104 | 0.110 | 0.131 |
| 3.62 | 0.089 | 0.086 | 0.098 | 0.118 | 0.129 | 0.142 |
| 3.88 | 0.095 | 0.109 | 0.118 | 0.133 | 0.147 | 0.150 |
| 4.12 | 0.121 | 0.136 | 0.147 | 0.145 | 0.157 | 0.159 |
| 4.38 | 0.148 | 0.160 | 0.164 | 0.158 | 0.167 | 0.169 |
| 4.62 | 0.172 | 0.164 | 0.173 | 0.174 | 0.177 | 0.176 |
| 4.88 | 0.183 | 0.170 | 0.183 | 0.182 | 0.182 | 0.177 |
| 5.12 | 0.218 | 0.190 | 0.184 | 0.184 | 0.186 | 0.175 |
| 5.38 | 0.250 | 0.211 | 0.187 | 0.185 | 0.189 | 0.172 |
| 5.62 | 0.220 | 0.223 | 0.199 | 0.188 | 0.192 | 0.176 |
| 5.88 | 0.200 | 0.224 | 0.218 | 0.198 | 0.199 | 0.185 |
| 6.12 | 0.209 | 0.226 | 0.223 | 0.209 | 0.208 | 0.194 |
| 6.38 | 0.236 | 0.200 | 0.207 | 0.210 | 0.210 | 0.200 |
| 6.62 | 0.133 | 0.176 | 0.198 | 0.207 | 0.209 | 0.195 |
| 6.88 | 0.154 | 0.205 | 0.209 | 0.209 | 0.202 | 0.178 |
| 7.12 | 0.205 | 0.230 | 0.219 | 0.206 | 0.177 | 0.152 |
| 7.38 | 0.239 | 0.219 | 0.206 | 0.185 | 0.145 | 0.120 |
| 7.62 | 0.213 | 0.193 | 0.174 | 0.144 | 0.105 | 0.087 |
| 7.88 | 0.199 | 0.167 | 0.123 | 0.091 | 0.068 | 0.062 |
| 8.12 | 0.186 | 0.108 | 0.066 | 0.052 | 0.046 | 0.047 |
| 8.38 | 0.068 | 0.044 | 0.033 | 0.034 | 0.034 | 0.036 |
| 8.62 | 0.010 | 0.016 | 0.020 | 0.025 | 0.027 | 0.029 |
| 8.88 | 0.000 | 0.009 | 0.014 | 0.020 | 0.021 | 0.024 |
| 9.12 | 0.000 | 0.006 | 0.011 | 0.016 | 0.017 | 0.020 |
| 9.38 | 0.000 | 0.005 | 0.009 | 0.013 | 0.015 | 0.016 |
| 9.62 | 0.000 | 0.004 | 0.008 | 0.011 | 0.013 | 0.014 |

The spectrum of Zn in 1/THz, smoothed by a Gaussian of σ = 0.15 THz, up to 9.6 THz and without the empty rows:

| THz | Harmonic | 300 K | 650 K | 975 K | 1300 K | 1650 K |
| --- | --- | --- | --- | --- | --- | --- |
| 0.12 | 0.008 | 0.000 | 0.001 | 0.001 | 0.001 | 0.017 |
| 0.38 | 0.006 | 0.003 | 0.008 | 0.004 | 0.007 | 0.024 |
| 0.62 | 0.005 | 0.009 | 0.018 | 0.010 | 0.015 | 0.035 |
| 0.88 | 0.006 | 0.013 | 0.019 | 0.018 | 0.025 | 0.045 |
| 1.12 | 0.018 | 0.017 | 0.030 | 0.039 | 0.044 | 0.058 |
| 1.38 | 0.030 | 0.039 | 0.057 | 0.067 | 0.068 | 0.078 |
| 1.62 | 0.052 | 0.067 | 0.076 | 0.083 | 0.079 | 0.104 |
| 1.88 | 0.075 | 0.081 | 0.084 | 0.089 | 0.088 | 0.136 |
| 2.12 | 0.076 | 0.084 | 0.094 | 0.106 | 0.116 | 0.167 |
| 2.38 | 0.072 | 0.105 | 0.115 | 0.146 | 0.155 | 0.186 |
| 2.62 | 0.123 | 0.162 | 0.157 | 0.201 | 0.203 | 0.197 |
| 2.88 | 0.218 | 0.227 | 0.234 | 0.257 | 0.257 | 0.221 |
| 3.12 | 0.257 | 0.280 | 0.318 | 0.299 | 0.294 | 0.261 |
| 3.38 | 0.343 | 0.324 | 0.350 | 0.341 | 0.325 | 0.294 |
| 3.62 | 0.467 | 0.397 | 0.371 | 0.359 | 0.345 | 0.299 |
| 3.88 | 0.479 | 0.411 | 0.378 | 0.317 | 0.315 | 0.263 |
| 4.12 | 0.321 | 0.319 | 0.299 | 0.235 | 0.244 | 0.207 |
| 4.38 | 0.209 | 0.209 | 0.200 | 0.177 | 0.190 | 0.170 |
| 4.62 | 0.136 | 0.145 | 0.156 | 0.154 | 0.169 | 0.149 |
| 4.88 | 0.135 | 0.138 | 0.146 | 0.140 | 0.146 | 0.130 |
| 5.12 | 0.156 | 0.144 | 0.131 | 0.127 | 0.119 | 0.112 |
| 5.38 | 0.135 | 0.134 | 0.108 | 0.109 | 0.098 | 0.098 |
| 5.62 | 0.102 | 0.105 | 0.081 | 0.088 | 0.082 | 0.089 |
| 5.88 | 0.082 | 0.069 | 0.059 | 0.071 | 0.072 | 0.085 |
| 6.12 | 0.040 | 0.047 | 0.054 | 0.064 | 0.071 | 0.081 |
| 6.38 | 0.046 | 0.048 | 0.059 | 0.067 | 0.073 | 0.077 |
| 6.62 | 0.048 | 0.055 | 0.062 | 0.070 | 0.071 | 0.070 |
| 6.88 | 0.044 | 0.066 | 0.066 | 0.070 | 0.065 | 0.061 |
| 7.12 | 0.060 | 0.074 | 0.066 | 0.066 | 0.055 | 0.052 |
| 7.38 | 0.079 | 0.068 | 0.056 | 0.058 | 0.045 | 0.042 |
| 7.62 | 0.058 | 0.052 | 0.045 | 0.045 | 0.034 | 0.032 |
| 7.88 | 0.041 | 0.041 | 0.032 | 0.029 | 0.023 | 0.024 |
| 8.12 | 0.047 | 0.027 | 0.018 | 0.017 | 0.016 | 0.019 |
| 8.38 | 0.016 | 0.011 | 0.009 | 0.011 | 0.012 | 0.015 |
| 8.62 | 0.002 | 0.004 | 0.006 | 0.008 | 0.010 | 0.012 |
| 8.88 | 0.000 | 0.002 | 0.004 | 0.007 | 0.008 | 0.010 |
| 9.12 | 0.000 | 0.002 | 0.004 | 0.006 | 0.007 | 0.009 |
| 9.38 | 0.000 | 0.002 | 0.003 | 0.005 | 0.006 | 0.008 |
| 9.62 | 0.000 | 0.001 | 0.003 | 0.004 | 0.005 | 0.006 |

The spectrum of Ba in 1/THz, smoothed by a Gaussian of σ = 0.15 THz, up to 9.6 THz and without the empty rows:

| THz | Harmonic | 300 K | 650 K | 975 K | 1300 K | 1650 K |
| --- | --- | --- | --- | --- | --- | --- |
| 0.12 | 0.018 | 0.001 | 0.002 | 0.002 | 0.005 | 0.185 |
| 0.38 | 0.031 | 0.008 | 0.022 | 0.011 | 0.026 | 0.234 |
| 0.62 | 0.025 | 0.028 | 0.055 | 0.041 | 0.086 | 0.300 |
| 0.88 | 0.040 | 0.057 | 0.105 | 0.133 | 0.215 | 0.356 |
| 1.12 | 0.347 | 0.177 | 0.312 | 0.365 | 0.454 | 0.389 |
| 1.38 | 0.650 | 0.513 | 0.647 | 0.628 | 0.650 | 0.416 |
| 1.62 | 0.619 | 0.779 | 0.707 | 0.655 | 0.602 | 0.426 |
| 1.88 | 0.667 | 0.669 | 0.516 | 0.502 | 0.443 | 0.375 |
| 2.12 | 0.594 | 0.486 | 0.410 | 0.405 | 0.365 | 0.297 |
| 2.38 | 0.371 | 0.371 | 0.320 | 0.336 | 0.303 | 0.233 |
| 2.62 | 0.110 | 0.238 | 0.217 | 0.260 | 0.226 | 0.178 |
| 2.88 | 0.133 | 0.177 | 0.187 | 0.209 | 0.185 | 0.131 |
| 3.12 | 0.107 | 0.167 | 0.184 | 0.160 | 0.147 | 0.095 |
| 3.38 | 0.125 | 0.143 | 0.141 | 0.110 | 0.097 | 0.069 |
| 3.62 | 0.083 | 0.093 | 0.071 | 0.063 | 0.055 | 0.053 |
| 3.88 | 0.035 | 0.041 | 0.031 | 0.032 | 0.033 | 0.040 |
| 4.12 | 0.013 | 0.016 | 0.016 | 0.019 | 0.022 | 0.029 |
| 4.38 | 0.008 | 0.009 | 0.010 | 0.013 | 0.017 | 0.021 |
| 4.62 | 0.004 | 0.005 | 0.007 | 0.010 | 0.013 | 0.016 |
| 4.88 | 0.002 | 0.004 | 0.006 | 0.008 | 0.010 | 0.012 |
| 5.12 | 0.001 | 0.003 | 0.005 | 0.006 | 0.008 | 0.010 |
| 5.38 | 0.001 | 0.002 | 0.004 | 0.005 | 0.007 | 0.007 |
| 5.62 | 0.000 | 0.002 | 0.003 | 0.004 | 0.006 | 0.006 |
| 5.88 | 0.000 | 0.001 | 0.003 | 0.003 | 0.004 | 0.004 |
| 6.12 | 0.000 | 0.001 | 0.002 | 0.003 | 0.003 | 0.003 |
| 6.38 | 0.000 | 0.001 | 0.002 | 0.002 | 0.003 | 0.003 |
| 6.62 | 0.000 | 0.001 | 0.001 | 0.002 | 0.002 | 0.002 |
| 6.88 | 0.000 | 0.001 | 0.001 | 0.001 | 0.002 | 0.002 |
| 7.12 | 0.000 | 0.000 | 0.001 | 0.001 | 0.001 | 0.002 |
| 7.38 | 0.000 | 0.000 | 0.001 | 0.001 | 0.001 | 0.001 |
| 7.62 | 0.000 | 0.000 | 0.000 | 0.001 | 0.001 | 0.001 |
| 7.88 | 0.000 | 0.000 | 0.000 | 0.000 | 0.001 | 0.001 |
| 8.12 | 0.000 | 0.000 | 0.000 | 0.000 | 0.000 | 0.001 |

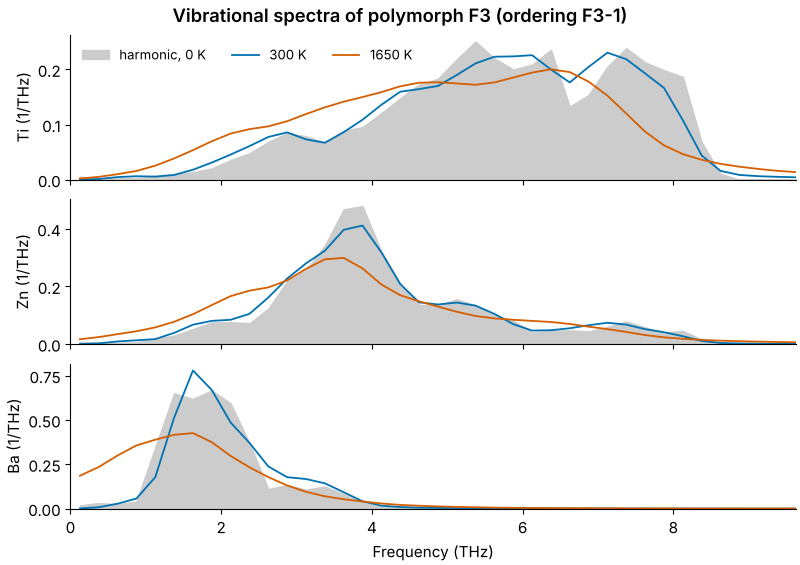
Each element's vibrational spectrum in polymorph F3 (ordering F3-1), from its velocities at 300 and 1650 K, over the harmonic spectrum of the same box at 0 K (grey). Each curve has an area of 1.

Each element's mean frequency is the first moment of its spectrum before smoothing, from 0.2 THz to a quarter above the highest harmonic mode. Broad tails count in it, so it can rise while the peaks fall. The table has it in THz, with the error from the scatter between parts of the run, and its change from the harmonic one.

| Element | Harmonic | 300 K | 650 K | 975 K | 1300 K | 1650 K |
| --- | --- | --- | --- | --- | --- | --- |
| Ti | 5.72 | 5.66 ± 0.03 (−1.1%) | 5.55 ± 0.02 (−3.0%) | 5.45 ± 0.02 (−4.7%) | 5.31 ± 0.02 (−7.1%) | 5.13 ± 0.01 (−10.2%) |
| Zn | 4.17 | 4.14 ± 0.01 (−0.7%) | 4.04 ± 0.02 (−3.1%) | 4.04 ± 0.02 (−3.0%) | 3.99 ± 0.02 (−4.2%) | 3.89 ± 0.03 (−6.6%) |
| Ba | 1.94 | 2.07 ± 0.03 (+7.0%) | 2.00 ± 0.05 (+3.3%) | 2.00 ± 0.03 (+3.5%) | 1.93 ± 0.04 (−0.2%) | 1.71 ± 0.03 (−11.8%) |

### Over the orderings

Averaged over these orderings, with their spread and their mean error in quadrature, the volume at 300 K is 19.220 ± 0.050 Å³ per atom, the volume's expansion is 36 ± 2 × 10⁻⁶/K and the heat capacity is 3.22 ± 0.03 k per atom.
